# Simulated properties of TiBe2Se3O10, polymorph S12

The nominal charges in TiBe2Se3O10 are Ti +4, Be +2, Se +4 and O -2. A structure search gave the polymorphs and their orderings their names. “The learned potential” is the interatomic potential of that search. Our DFT code, like VASP, is a plane-wave DFT code. These logs supplement a report on the compound, whose other calculations supply the inputs that aren't derived here.

S12, an ordered state, as relaxed in r²SCAN+rVV10 with no U, in fractional coordinates:
P1; a 4.626, b 6.633, c 7.282, α 73.0, β 71.9, γ 82.8
Ti 0.578 0.792 0.937
Be 0.817 0.399 0.291
Be 0.193 0.630 0.698
Se 0.440 0.346 0.023
Se 0.767 0.826 0.344
Se 0.262 0.186 0.625
O 0.335 0.022 0.844
O 0.112 0.393 0.719
O 0.320 0.595 0.897
O 0.616 0.489 0.128
O 0.627 0.244 0.495
O 0.416 0.764 0.497
O 0.892 0.780 0.742
O 0.124 0.258 0.203
O 0.951 0.596 0.319
O 0.667 0.911 0.119
Ti has 5 O at 1.70–2.11 Å, not counting any longer bonds; Be has 4 O at 1.59–1.67 Å; Se has 3 O at 1.66–1.77 Å.
By those neighbours, no two Ti share an anion; no two Be share an anion; no two Se share an anion. All the bonds between cations and anions together form a three-dimensional network.

A calculation below may use another cell or other axes, or relax the structure again.

## Charges and bonding of TiBe2Se3O10 in polymorph S12

It is one ordered structure, in space group P1.

Bader's analysis divides space at the surfaces across which the electron density has no gradient, so that each nucleus has a basin. The basins were found in the density of all electrons, rebuilt from the projector-augmented waves, with the weights of Yu and Trinkle in critic2. The smooth valence density was then added up in them, since a grid can't resolve the cusps at the nuclei.

The cell has 16 atoms, and these vectors in Å, which fix the axes x, y and z and all fractional coordinates: a₁ = (4.6255, 0.0114, -0.0216); a₂ = (-0.8418, 6.5796, 0.0266); a₃ = (-2.3253, -1.8852, 6.6716). The density is that of r²SCAN+rVV10 in VASP at 600 eV, on a 6×4×4 mesh of k-points, and is tabulated on a grid of 72×96×108 points.

```
       N       E                     dE             d eps       ncg     rms          rms(c)
DAV:   1    -0.152941472735E+03   -0.15294E+03   -0.31352E+00 10548   0.284E+01    0.348E+00
DAV:   2    -0.152667555025E+03    0.27392E+00   -0.81499E-01 12110   0.198E+01    0.202E+00
DAV:   3    -0.152608226168E+03    0.59329E-01   -0.13424E-01 11970   0.755E+00    0.531E-01
DAV:   4    -0.152606918440E+03    0.13077E-02   -0.25557E-02 11612   0.167E+00    0.222E-01
DAV:   5    -0.152606874655E+03    0.43785E-04   -0.26893E-03 10590   0.581E-01    0.109E-01
DAV:   6    -0.152606869989E+03    0.46667E-05   -0.79574E-04 12294   0.335E-01    0.269E-02
DAV:   7    -0.152606877159E+03   -0.71702E-05   -0.92704E-05  9938   0.105E-01    0.157E-02
DAV:   8    -0.152606879576E+03   -0.24170E-05   -0.10085E-05  5528   0.584E-02
   1 F= -.15260688E+03 E0= -.15260688E+03  d E =-.666193E-17
```

This is critic2's table, with the atoms in order of atomic number. Volumes are in bohr³, each of 0.14818 Å³. The last column has the valence electrons in each basin, and the columns cp, ncp and mult, which label the sites, aren't used. Nor are Pop and Lap, the sums of the whole density and its Laplacian, which the cusps spoil.

```
* Integrated atomic properties
# Integrable properties 1 to 4
# Id   cp   ncp   Name  Z   mult     Volume            Pop             Lap          electrons
  1    1    1      Be   4   --   9.64211041E+00  2.23649517E+00  2.20248444E-01  2.54559020E-01
  2    2    2      Be   4   --   9.55736949E+00  2.23426567E+00  8.45596347E-03  2.52233862E-01
  3    3    3      O    8   --   9.74165099E+01  9.17906966E+00 -4.41785842E-01  7.10770385E+00
  4    4    4      O    8   --   1.04948955E+02  9.24552229E+00 -5.62082033E-02  7.24673487E+00
  5    5    5      O    8   --   8.44295192E+01  9.26803190E+00 -3.87722279E-01  7.22255259E+00
  6    6    6      O    8   --   9.07702655E+01  9.26504432E+00 -6.38517950E-02  7.24992005E+00
  7    7    7      O    8   --   1.05961302E+02  9.23059221E+00 -2.57212279E-01  7.25088020E+00
  8    8    8      O    8   --   1.05508520E+02  9.26126745E+00 -1.29183934E+00  7.26475141E+00
  9    9    9      O    8   --   1.01324387E+02  9.16554562E+00 -2.88240988E+00  7.16082285E+00
  10   10   10     O    8   --   1.03911425E+02  9.18228342E+00 -1.63263844E-01  7.18556496E+00
  11   11   11     O    8   --   1.02161238E+02  9.22702648E+00 -1.65282657E-01  7.24010299E+00
  12   12   12     O    8   --   1.02487374E+02  9.10660913E+00 -2.36615064E-01  7.12831791E+00
  13   13   13     Ti   22  --   5.45735764E+01  2.20658515E+01  3.86601526E+00  9.73596307E+00
  14   14   14     Se   34  --   9.73516391E+01  3.04947405E+01  6.61472674E-01  3.92813246E+00
  15   15   15     Se   34  --   1.00586224E+02  3.12782268E+01  1.01085134E+00  3.88679280E+00
  16   16   16     Se   34  --   9.91082663E+01  3.06544461E+01  1.79147502E-01  3.88496624E+00
------------------------------------------------------------------------------------------------
  Sum                            1.36973868E+03  2.11095018E+02 -3.81999987E-13  9.39999991E+01
```

critic2 took 3.4 s, reading the grids included, with 16 threads (AMD EPYC).

The basins hold 94.000 of the cell's 94 valence electrons, and fill 202.97 of its 202.97 Å³. An atom's charge is the valence count that the calculation gives it, less the electrons N in its basin. Its radius is that of a sphere of the basin's volume.

| Site | Atoms | Fractional position | Valence | N | Charge (e) | Volume (Å³) | Radius (Å) |
| --- | --- | --- | --- | --- | --- | --- | --- |
| Ti | 1 | 0.485 0.792 0.063 | 12 | 9.736 | +2.264 | 8.09 | 1.25 |
| Be1 | 1 | 0.892 0.399 0.709 | 2 | 0.255 | +1.745 | 1.43 | 0.70 |
| Be2 | 1 | 0.109 0.630 0.302 | 2 | 0.252 | +1.748 | 1.42 | 0.70 |
| Se1 | 1 | 0.536 0.346 0.977 | 6 | 3.928 | +2.072 | 14.43 | 1.51 |
| Se2 | 1 | 0.889 0.826 0.656 | 6 | 3.887 | +2.113 | 14.91 | 1.53 |
| Se3 | 1 | 0.113 0.186 0.375 | 6 | 3.885 | +2.115 | 14.69 | 1.52 |
| O1 | 1 | 0.822 0.022 0.156 | 6 | 7.108 | -1.108 | 14.44 | 1.51 |
| O2 | 1 | 0.169 0.393 0.281 | 6 | 7.247 | -1.247 | 15.55 | 1.55 |
| O3 | 1 | 0.783 0.595 0.103 | 6 | 7.223 | -1.223 | 12.51 | 1.44 |
| O4 | 1 | 0.256 0.489 0.872 | 6 | 7.250 | -1.250 | 13.45 | 1.48 |
| O5 | 1 | 0.879 0.244 0.505 | 6 | 7.251 | -1.251 | 15.70 | 1.55 |
| O6 | 1 | 0.087 0.764 0.503 | 6 | 7.265 | -1.265 | 15.63 | 1.55 |
| O7 | 1 | 0.366 0.780 0.258 | 6 | 7.161 | -1.161 | 15.01 | 1.53 |
| O8 | 1 | 0.673 0.258 0.797 | 6 | 7.186 | -1.186 | 15.40 | 1.54 |
| O9 | 1 | 0.730 0.596 0.681 | 6 | 7.240 | -1.240 | 15.14 | 1.53 |
| O10 | 1 | 0.214 0.911 0.881 | 6 | 7.128 | -1.128 | 15.19 | 1.54 |

For an error bar the charges were found again in r²SCAN with lighter settings: 500 eV, a 2×2×2 mesh, a grid of 60×80×90 points and no rVV10.

```
* Integrated atomic properties
# Integrable properties 1 to 4
# Id   cp   ncp   Name  Z   mult     Volume            Pop             Lap          electrons
  1    1    1      Be   4   --   9.77005570E+00  2.24288153E+00 -5.40262060E-01  2.57540393E-01
  2    2    2      Be   4   --   9.68326661E+00  2.23424966E+00  1.19687968E-01  2.55233908E-01
  3    3    3      O    8   --   9.74074425E+01  9.11911140E+00 -6.39550784E-01  7.10648662E+00
  4    4    4      O    8   --   1.04919326E+02  9.24587702E+00  1.83941615E+00  7.24488276E+00
  5    5    5      O    8   --   8.43287614E+01  9.18153902E+00  4.91984596E-01  7.22084870E+00
  6    6    6      O    8   --   9.07077412E+01  9.23937302E+00  3.30065602E-01  7.24846254E+00
  7    7    7      O    8   --   1.05961072E+02  9.18998395E+00  5.63872228E+00  7.24997735E+00
  8    8    8      O    8   --   1.05602351E+02  9.34065409E+00 -9.83454338E-02  7.26350745E+00
  9    9    9      O    8   --   1.01228507E+02  9.15716963E+00 -3.81558833E-01  7.15655723E+00
  10   10   10     O    8   --   1.03910119E+02  9.13755198E+00 -2.07346320E-01  7.18370788E+00
  11   11   11     O    8   --   1.02124721E+02  9.20812796E+00  1.17302818E+00  7.23807039E+00
  12   12   12     O    8   --   1.02419285E+02  9.16904697E+00 -8.14921334E-01  7.12679073E+00
  13   13   13     Ti   22  --   5.47798676E+01  1.87675813E+01 -8.49483857E-02  9.74267693E+00
  14   14   14     Se   34  --   9.73498152E+01  3.09150354E+01  3.42730462E-01  3.92997956E+00
  15   15   15     Se   34  --   1.00537292E+02  3.33153867E+01 -2.38864150E+00  3.88922267E+00
  16   16   16     Se   34  --   9.90090597E+01  3.52245404E+01 -4.78006059E+00  3.88605439E+00
------------------------------------------------------------------------------------------------
  Sum                            1.36973868E+03  2.14688110E+02  1.79145587E-12  9.39999995E+01
```

critic2 took 1.0 s, reading the grids included, with 16 threads (AMD EPYC).

Then they were found with those settings in the hybrid HSE06.

```
       N       E                     dE             d eps       ncg     rms          rms(c)
DAV:   1    -0.130039447401E+03   -0.13004E+03   -0.14974E+00  1546   0.162E+01    0.108E+00
DAV:   2    -0.130034374291E+03    0.50731E-02   -0.15691E-01  1758   0.409E+00    0.717E-01
DAV:   3    -0.130027393458E+03    0.69808E-02   -0.32599E-02  1798   0.243E+00    0.529E-01
DAV:   4    -0.130026213710E+03    0.11797E-02   -0.59539E-03  1630   0.894E-01    0.401E-01
DAV:   5    -0.130024872747E+03    0.13410E-02   -0.27791E-03  1274   0.543E-01    0.265E-01
DAV:   6    -0.130024543541E+03    0.32921E-03   -0.10313E-03   836   0.348E-01    0.189E-01
DAV:   7    -0.130024370235E+03    0.17331E-03   -0.50888E-04   634   0.323E-01    0.141E-01
DAV:   8    -0.130024289979E+03    0.80256E-04   -0.34077E-04   602   0.268E-01    0.103E-01
DAV:   9    -0.130024265667E+03    0.24312E-04   -0.27220E-04   536   0.307E-01    0.771E-02
DAV:  10    -0.130024267542E+03   -0.18755E-05   -0.25918E-04   518   0.249E-01    0.556E-02
DAV:  11    -0.130024279982E+03   -0.12440E-04   -0.21314E-04   512   0.274E-01    0.416E-02
DAV:  12    -0.130024294849E+03   -0.14867E-04   -0.17864E-04   506   0.214E-01    0.299E-02
DAV:  13    -0.130024308921E+03   -0.14072E-04   -0.14125E-04   506   0.224E-01    0.227E-02
DAV:  14    -0.130024320706E+03   -0.11785E-04   -0.11236E-04   502   0.172E-01
   1 F= -.13002432E+03 E0= -.13002432E+03  d E =-.125924E-51
```

```
* Integrated atomic properties
# Integrable properties 1 to 4
# Id   cp   ncp   Name  Z   mult     Volume            Pop             Lap          electrons
  1    1    1      Be   4   --   9.91875491E+00  2.25208713E+00 -5.32911244E-01  2.66474581E-01
  2    2    2      Be   4   --   9.82394743E+00  2.24305470E+00  1.52252280E-01  2.63777217E-01
  3    3    3      O    8   --   9.78883063E+01  9.14809432E+00 -7.84682699E-01  7.13500739E+00
  4    4    4      O    8   --   1.05307241E+02  9.26066913E+00  1.68150172E+00  7.25974717E+00
  5    5    5      O    8   --   8.44698279E+01  9.19733737E+00  5.13863113E-01  7.23626408E+00
  6    6    6      O    8   --   9.08605169E+01  9.25337153E+00  3.43744223E-01  7.26217882E+00
  7    7    7      O    8   --   1.06294297E+02  9.20386659E+00  5.56300605E+00  7.26393623E+00
  8    8    8      O    8   --   1.05865087E+02  9.35367781E+00  1.38510070E-01  7.27647500E+00
  9    9    9      O    8   --   1.01565303E+02  9.17800542E+00 -3.16053882E-01  7.17743757E+00
  10   10   10     O    8   --   1.04278037E+02  9.15201743E+00 -1.78255938E-01  7.19801101E+00
  11   11   11     O    8   --   1.02429337E+02  9.22014357E+00  1.22906880E+00  7.24991559E+00
  12   12   12     O    8   --   1.02965158E+02  9.19747781E+00 -8.13925866E-01  7.15470779E+00
  13   13   13     Ti   22  --   5.41274099E+01  1.86971159E+01 -1.79113498E-01  9.67216239E+00
  14   14   14     Se   34  --   9.63458933E+01  3.08707527E+01  4.12266723E-01  3.88646875E+00
  15   15   15     Se   34  --   9.95667383E+01  3.32759504E+01 -2.48839347E+00  3.85056602E+00
  16   16   16     Se   34  --   9.80328282E+01  3.51844973E+01 -4.74087638E+00  3.84686987E+00
------------------------------------------------------------------------------------------------
  Sum                            1.36973868E+03  2.14688119E+02 -2.16715534E-12  9.39999995E+01
```

The error bar is the root of the sum of the squares of the two changes in each element's mean. It covers the settings and the choice between these two functionals, and not the choice of how to divide space.

| Element | First run (e) | Lighter settings (e) | HSE06 (e) | ± |
| --- | --- | --- | --- | --- |
| Ti | +2.264 | +2.257 | +2.328 | 0.071 |
| Be | +1.747 | +1.744 | +1.735 | 0.009 |
| Se | +2.100 | +2.098 | +2.139 | 0.040 |
| O | -1.206 | -1.204 | -1.221 | 0.018 |

Hirshfeld's rule divides space otherwise. It shares the density at each point among the atoms in proportion to their free, neutral densities, and usually gives smaller charges. Here it was applied to the smooth valence density of the first run.

```
* Integrated atomic properties
# Integrable properties 1 to 4
# Id   cp   ncp   Name  Z   mult     Volume            Pop             Lap          electrons
  1    1    1      Be   4   --   7.98117593E+01  3.81777540E+00  4.19892646E+00  1.85664125E+00
  2    2    2      Be   4   --   7.92926506E+01  3.80700198E+00  4.13355857E+00  1.84943443E+00
  3    3    3      O    8   --   6.26785852E+01  8.36228732E+00 -2.14332379E+00  6.27853779E+00
  4    4    4      O    8   --   6.39956731E+01  8.27036431E+00 -2.36589073E+00  6.24915503E+00
  5    5    5      O    8   --   5.26804410E+01  8.26869975E+00 -2.59877918E+00  6.20631567E+00
  6    6    6      O    8   --   5.53468200E+01  8.25618345E+00 -2.60266305E+00  6.22426159E+00
  7    7    7      O    8   --   6.47023292E+01  8.25348521E+00 -2.33730209E+00  6.25098884E+00
  8    8    8      O    8   --   6.34187137E+01  8.26338070E+00 -2.38176122E+00  6.24325081E+00
  9    9    9      O    8   --   6.23484974E+01  8.34037557E+00 -2.08881007E+00  6.32914276E+00
  10   10   10     O    8   --   6.63942412E+01  8.24055027E+00 -2.25099790E+00  6.22116225E+00
  11   11   11     O    8   --   6.28600862E+01  8.24555810E+00 -2.34841520E+00  6.23561098E+00
  12   12   12     O    8   --   6.45381613E+01  8.28471875E+00 -2.14393872E+00  6.29408749E+00
  13   13   13     Ti   22  --   1.50236389E+02  2.37970963E+01  4.92505249E+00  1.14505153E+01
  14   14   14     Se   34  --   1.41666050E+02  3.19311028E+01  3.26876595E+00  5.41598207E+00
  15   15   15     Se   34  --   1.50593598E+02  3.27914375E+01  3.34787951E+00  5.45028962E+00
  16   16   16     Se   34  --   1.49174687E+02  3.21650008E+01  3.38769895E+00  5.44462328E+00
------------------------------------------------------------------------------------------------
  Sum                            1.36973868E+03  2.11095018E+02 -1.72213355E-11  9.39999991E+01
```

critic2 took 5.6 s, reading the grids included, with 16 threads (AMD EPYC).

| Element | Valence | Mean N | Hirshfeld charge (e) | Bader charge (e) |
| --- | --- | --- | --- | --- |
| Ti | 12 | 11.450 | +0.550 | +2.264 |
| Be | 2 | 1.853 | +0.147 | +1.747 |
| Se | 6 | 5.437 | +0.563 | +2.100 |
| O | 6 | 6.253 | -0.253 | -1.206 |

The nominal charges are oxidation states that were assumed with the composition, and not calculated, so they need not be this structure's. Against them the mean Bader charges are Ti +2.26 for +4 (57%), Be +1.75 for +2 (87%), Se +2.10 for +4 (53%) and O -1.21 for -2 (60%).

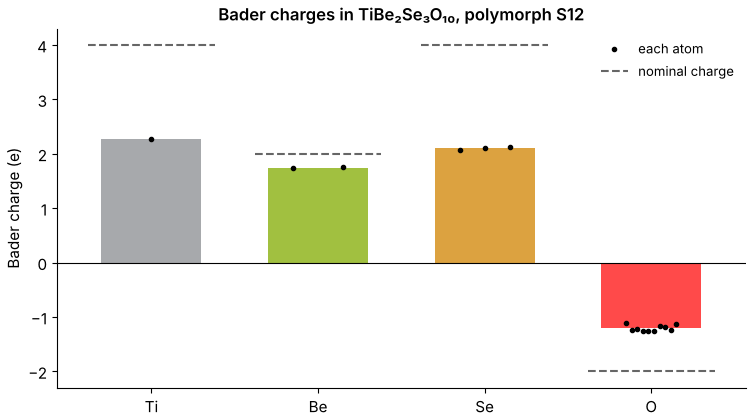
The Bader charge of each atom (dots) and each element's mean (bars), with the assumed nominal charges (dashed).

Neighbours are pairs with no third atom in the sphere that they span, and within 1.2 times either atom's nearest distance, with each distance scaled by the two covalent radii. A contact with under a fifth of the density of the densest one between the same elements is left out, as is one whose line dips twice. Along each pair's straight line the density of all electrons was interpolated, and its least value found. That lies close to the bond critical point of an unbent bond. It is low where closed shells touch, and higher where electrons are shared. Its place divides the distance into two radii.

| Pair | Distance (Å) | In the cell | Least density (e/Å³) | First radius (Å) | Second radius (Å) |
| --- | --- | --- | --- | --- | --- |
| Se1–O8 | 1.663 | 1 | 1.548 | 0.80 | 0.86 |
| Se2–O6 | 1.679 | 1 | 1.476 | 0.81 | 0.87 |
| Se2–O9 | 1.683 | 1 | 1.484 | 0.81 | 0.88 |
| Se3–O2 | 1.688 | 1 | 1.458 | 0.81 | 0.88 |
| Se3–O5 | 1.688 | 1 | 1.456 | 0.81 | 0.88 |
| Se3–O1 | 1.751 | 1 | 1.276 | 0.84 | 0.91 |
| Se2–O10 | 1.755 | 1 | 1.266 | 0.84 | 0.91 |
| Se1–O3 | 1.756 | 1 | 1.288 | 0.84 | 0.91 |
| Se1–O4 | 1.772 | 1 | 1.241 | 0.85 | 0.92 |
| Ti–O7 | 1.698 | 1 | 1.428 | 0.87 | 0.83 |
| Ti–O1 | 1.872 | 1 | 0.835 | 0.95 | 0.92 |
| Ti–O10 | 1.895 | 1 | 0.797 | 0.95 | 0.95 |
| Ti–O3 | 2.013 | 1 | 0.614 | 1.01 | 1.01 |
| Ti–O4 | 2.108 | 1 | 0.477 | 1.03 | 1.08 |
| Be2–O6 | 1.590 | 1 | 0.547 | 0.56 | 1.03 |
| Be1–O9 | 1.602 | 1 | 0.568 | 0.56 | 1.04 |
| Be1–O5 | 1.603 | 1 | 0.542 | 0.56 | 1.04 |
| Be2–O7 | 1.611 | 1 | 0.546 | 0.56 | 1.05 |
| Be2–O2 | 1.618 | 1 | 0.519 | 0.57 | 1.05 |
| Be1–O4 | 1.661 | 1 | 0.465 | 0.56 | 1.10 |
| Be1–O8 | 1.662 | 1 | 0.465 | 0.57 | 1.10 |
| Be2–O3 | 1.674 | 1 | 0.445 | 0.57 | 1.10 |

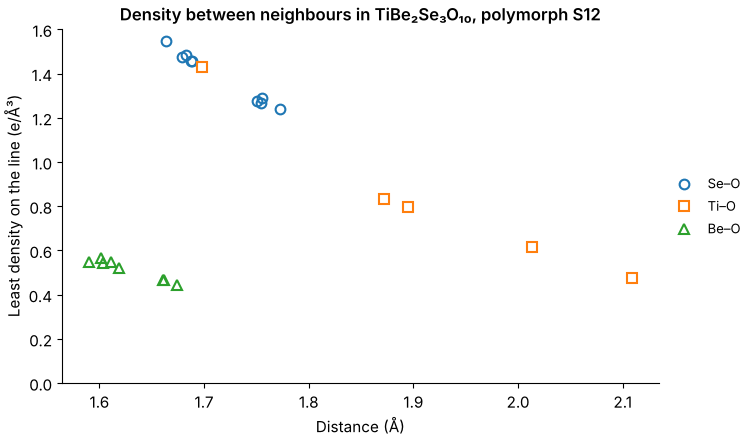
The least electron density on the straight line between each pair of neighbours, against their distance.

This is the density in e/Å³ along the densest contact of each pair of elements, against the share of the way from the first atom to the second.

| Share | Se–O, 1.66 Å | Ti–O, 1.70 Å | Be–O, 1.60 Å |
| --- | --- | --- | --- |
| 0.15 | 80.3 | 20.9 | 7.47 |
| 0.20 | 35.7 | 10.4 | 2.66 |
| 0.25 | 13.9 | 7.96 | 1.12 |
| 0.30 | 5.64 | 5.55 | 0.654 |
| 0.35 | 2.78 | 3.58 | 0.568 |
| 0.40 | 1.85 | 2.33 | 0.633 |
| 0.45 | 1.57 | 1.68 | 0.782 |
| 0.50 | 1.57 | 1.44 | 1.01 |
| 0.55 | 1.72 | 1.5 | 1.36 |
| 0.60 | 2.02 | 1.82 | 1.84 |
| 0.65 | 2.48 | 2.39 | 2.54 |
| 0.70 | 3.17 | 3.25 | 3.49 |
| 0.75 | 4.1 | 4.44 | 4.74 |
| 0.80 | 5.23 | 5.91 | 6.21 |
| 0.85 | 7.13 | 7.96 | 8.64 |

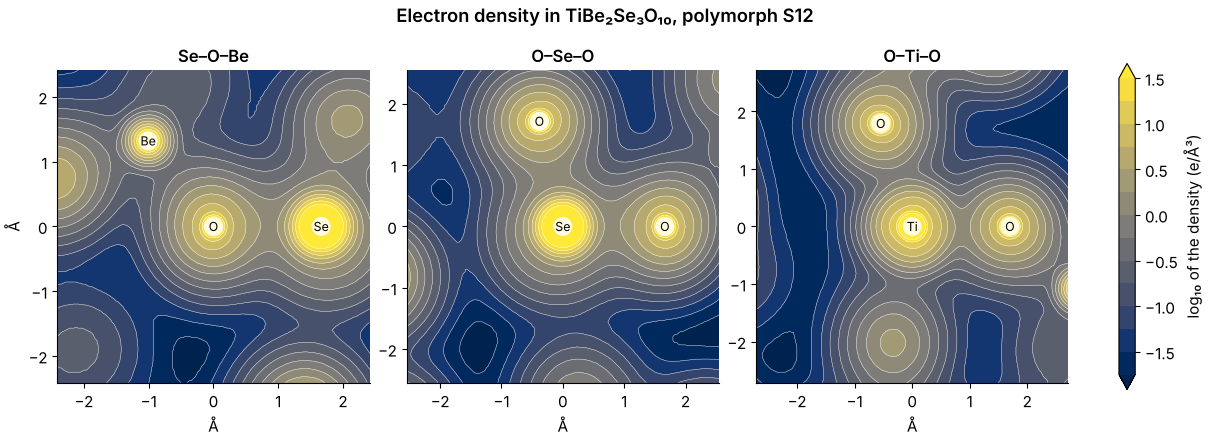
The density of all electrons in planes through Se–O–Be, O–Se–O and O–Ti–O, with contours a quarter of a decade apart. Atoms within 0.35 Å of a plane are labelled.

The electron localisation function, ELF, is near 1 where electrons pair, 0.5 in a uniform gas, and near 0 between closed shells. It was found from the smooth valence orbitals on a grid of 28×40×48 points, so it is only qualitative near a nucleus, and means nothing inside the cores. These are its values along the same lines.

| Share | Se–O | Ti–O | Be–O |
| --- | --- | --- | --- |
| 0.25 | 0.62 | 0.78 | 0.27 |
| 0.30 | 0.66 | 0.75 | 0.49 |
| 0.35 | 0.70 | 0.64 | 0.69 |
| 0.40 | 0.73 | 0.47 | 0.80 |
| 0.45 | 0.75 | 0.32 | 0.85 |
| 0.50 | 0.76 | 0.31 | 0.87 |
| 0.55 | 0.78 | 0.44 | 0.88 |
| 0.60 | 0.78 | 0.64 | 0.88 |
| 0.65 | 0.78 | 0.78 | 0.87 |
| 0.70 | 0.74 | 0.81 | 0.85 |
| 0.75 | 0.66 | 0.77 | 0.79 |

| Pair | Mean ELF where the density is least |
| --- | --- |
| Se–O | 0.75 |
| Ti–O | 0.22 |
| Be–O | 0.63 |

Only the outer shell of Be counts in this ELF, which raises it beside that element even where a bond is ionic. A high value there doesn't show covalent bonding.

Its maxima above 0.6 that lie over 0.45 Å from every nucleus mark bonding pairs, lone pairs, or the closed outer shell of an anion or a cation. One this close to a heavy atom can lie inside its core. In a void with almost no density the function is unreliable. Those over 0.5 Å beyond the nearest atom's covalent radius aren't listed. This is the highest beside each site.

| Nearest site | ELF | Fractional position | Distance (Å) | Next nearest | Its distance (Å) |
| --- | --- | --- | --- | --- | --- |
| Se2 | 0.99 | 0.786 0.925 0.646 | 0.86 | O10 | 2.19 |
| Se3 | 0.99 | 0.250 0.125 0.417 | 0.80 | O1 | 2.17 |
| Se1 | 0.99 | 0.500 0.275 0.042 | 0.77 | O8 | 2.17 |
| O3 | 0.89 | 0.893 0.600 0.188 | 0.65 | Be2 | 1.04 |
| O4 | 0.89 | 0.107 0.450 0.812 | 0.67 | Be1 | 1.00 |
| O8 | 0.89 | 0.750 0.325 0.771 | 0.64 | Be1 | 1.04 |
| O9 | 0.89 | 0.821 0.525 0.688 | 0.67 | Be1 | 0.96 |
| O5 | 0.88 | 0.750 0.225 0.438 | 0.62 | Se3 | 1.91 |
| O1 | 0.88 | 0.857 0.025 0.083 | 0.61 | Se3 | 2.04 |
| O2 | 0.88 | 0.250 0.375 0.229 | 0.62 | Be2 | 1.92 |
| O7 | 0.88 | 0.250 0.725 0.271 | 0.65 | Be2 | 0.96 |
| O10 | 0.88 | 0.179 0.975 0.938 | 0.60 | Se2 | 2.01 |
| O6 | 0.88 | 0.214 0.775 0.562 | 0.59 | Be2 | 1.81 |
| Ti | 0.86 | 0.536 0.800 0.000 | 0.59 | O1 | 1.75 |

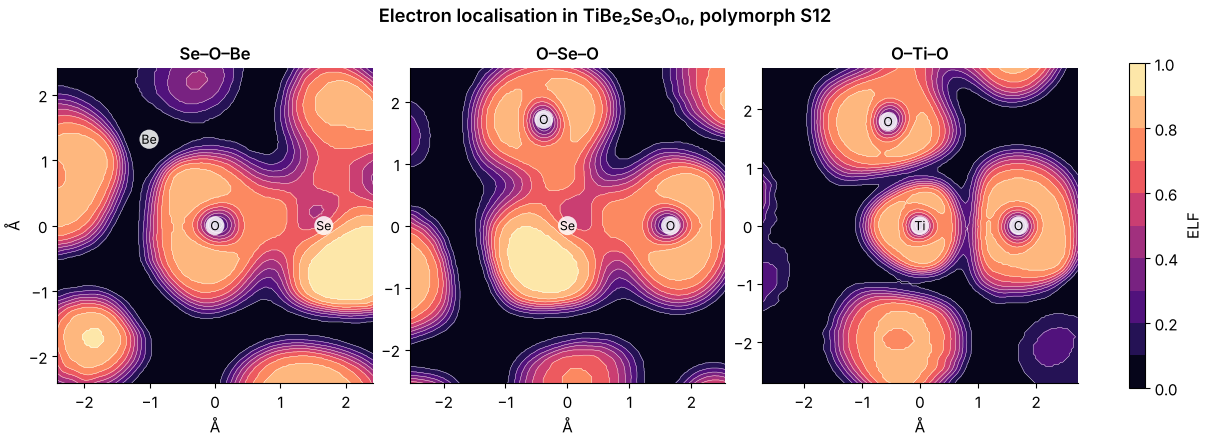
The electron localisation function of the valence electrons in planes through Se–O–Be, O–Se–O and O–Ti–O. Atoms within 0.35 Å of a plane are labelled, and values inside their cores mean nothing. Any specks or ragged edges where the density is low are numerical noise.

VASP averages an electron's electrostatic energy in the smooth density over a small sphere round each nucleus. Between atoms of one element, a lower energy tends to bind the core electrons more tightly. It isn't a core level, which also feels exchange and correlation, and the true shape of the atom's own shells inside its sphere. So calculated core levels can split by more or less. These are VASP's values in eV, with the atoms in order of atomic number.

```
 average (electrostatic) potential at core
       1 -35.6155       2 -35.4930       3-121.1455       4-120.7761       5-121.5924
       6-121.4911       7-120.7799       8-120.6668       9-120.3941      10-121.2425
      11-120.7079      12-121.0078      13-106.6143      14 -62.4534      15 -61.8583
      16 -61.9895
```

| Site | Energy at the core (eV) | Below the element's mean (eV) | Madelung potential of the Bader charges (V) | Of the nominal charges (V) |
| --- | --- | --- | --- | --- |
| Ti | -106.614 | 0.00 | -24.91 | -43.64 |
| Be1 | -35.615 | +0.06 | -24.55 | -33.89 |
| Be2 | -35.493 | -0.06 | -24.53 | -34.42 |
| Se1 | -62.453 | +0.35 | -22.44 | -41.41 |
| Se2 | -61.858 | -0.24 | -23.69 | -42.93 |
| Se3 | -61.989 | -0.11 | -23.23 | -42.13 |
| O1 | -121.145 | +0.17 | +14.66 | +27.69 |
| O2 | -120.776 | -0.20 | +16.39 | +25.27 |
| O3 | -121.592 | +0.61 | +16.93 | +26.57 |
| O4 | -121.491 | +0.51 | +16.84 | +26.26 |
| O5 | -120.780 | -0.20 | +16.80 | +26.07 |
| O6 | -120.667 | -0.31 | +16.65 | +25.22 |
| O7 | -120.394 | -0.59 | +16.04 | +24.98 |
| O8 | -121.243 | +0.26 | +15.68 | +25.75 |
| O9 | -120.708 | -0.27 | +15.47 | +23.53 |
| O10 | -121.008 | +0.03 | +14.67 | +27.53 |

The Madelung potentials are Ewald sums over point charges at the other nuclei. A higher one binds electrons more tightly, but it leaves out the atom's own charge and the shapes of its neighbours, so it need not follow small shifts. Their energy, E = ½ Σ qV, is -15.04 eV per atom with the Bader charges and -41.71 with the nominal ones.

## Thermal expansion and heat capacity of polymorph S12

The phonons here are calculated in the learned interatomic potential that was used for the structure search.

A harmonic crystal doesn't expand. A real one does because its frequencies change with strain, so that straining it can lower the phonons' free energy at the cost of some elastic energy. Two routes are taken. The first expands to first order about the static structure, which gives every direction. The second finds the least of the free energy over several volumes, which also gives the bulk modulus against temperature, but it keeps the static shape of the cell at each volume. Neither includes the change of frequency that the phonons' own amplitudes bring.

### Polymorph S12

The structure (P1, 16 atoms) was taken from DFT and relaxed again in the learned potential, since phonons need a structure at rest in the forces that are used. Its volume went from 12.686 to 12.776 Å³ per atom, a change of 0.7%, and the furthest that an atom moved within the cell was 0.057 Å. The conventional cell is then a = 4.639, b = 6.649 and c = 7.332 Å, with α = 72.6°, β = 71.4° and γ = 82.6°.

The force constants come from moving each of the 16 atoms of the primitive cell by ±0.02 Å along three axes, in a supercell of 2576 atoms. On a mesh of 14×10×8 wave vectors, which avoids Γ, the frequencies reach 32.21 THz and average 13.29 THz. As interpolated, the lowest is imaginary, at 0.41i THz, and the 0.01% of the modes that are imaginary or under 0.1 THz are left out of every sum.

The softest interpolated modes were calculated again in supercells that hold their wave vectors, which are given in the conventional cell's reciprocal axes.

| q | Atoms in the supercell | Lowest mode as interpolated (THz) | Calculated directly (THz) |
| --- | --- | --- | --- |
| (1/27, −1/27, 1/9) | 432 | 0.43i | 0.48 |

The mesh's modes are spread as follows, per atom of the crystal. Each mode is divided among the elements by their shares of its kinetic energy.

| Frequency (THz) | All | Be | O | Ti | Se |
| --- | --- | --- | --- | --- | --- |
| 0.00 to 1.07 | 0.0097 | 0.0004 | 0.0035 | 0.0009 | 0.0049 |
| 1.07 to 2.15 | 0.1674 | 0.0043 | 0.0839 | 0.0103 | 0.0688 |
| 2.15 to 3.22 | 0.1746 | 0.0036 | 0.0829 | 0.0108 | 0.0773 |
| 3.22 to 4.30 | 0.1725 | 0.0032 | 0.0806 | 0.0087 | 0.0801 |
| 4.30 to 5.37 | 0.1843 | 0.0038 | 0.1093 | 0.0083 | 0.0629 |
| 5.37 to 6.44 | 0.1908 | 0.0040 | 0.1180 | 0.0146 | 0.0542 |
| 6.44 to 7.52 | 0.1127 | 0.0028 | 0.0713 | 0.0122 | 0.0265 |
| 7.52 to 8.59 | 0.1085 | 0.0034 | 0.0793 | 0.0106 | 0.0151 |
| 8.59 to 9.67 | 0.1336 | 0.0061 | 0.1015 | 0.0108 | 0.0152 |
| 9.67 to 10.74 | 0.1313 | 0.0053 | 0.1029 | 0.0097 | 0.0133 |
| 10.74 to 11.81 | 0.1560 | 0.0067 | 0.1163 | 0.0150 | 0.0180 |
| 11.81 to 12.89 | 0.1398 | 0.0071 | 0.0968 | 0.0155 | 0.0204 |
| 12.89 to 13.96 | 0.1259 | 0.0069 | 0.0910 | 0.0123 | 0.0156 |
| 13.96 to 15.04 | 0.0935 | 0.0031 | 0.0630 | 0.0148 | 0.0126 |
| 15.04 to 16.11 | 0.0366 | 0.0007 | 0.0297 | 0.0034 | 0.0028 |
| 16.11 to 17.18 | 0.0358 | 0.0130 | 0.0181 | 0.0034 | 0.0014 |
| 17.18 to 18.26 | 0.0267 | 0.0108 | 0.0122 | 0.0025 | 0.0011 |
| 18.26 to 19.33 | 0.0585 | 0.0341 | 0.0214 | 0.0004 | 0.0027 |
| 19.33 to 20.40 | 0.1922 | 0.1080 | 0.0705 | 0.0024 | 0.0114 |
| 20.40 to 21.48 | 0.0739 | 0.0170 | 0.0484 | 0.0010 | 0.0075 |
| 21.48 to 22.55 | 0.1056 | 0.0447 | 0.0488 | 0.0024 | 0.0097 |
| 22.55 to 23.63 | 0.0809 | 0.0371 | 0.0344 | 0.0023 | 0.0072 |
| 23.63 to 24.70 | 0.0731 | 0.0070 | 0.0574 | 0.0034 | 0.0054 |
| 24.70 to 25.77 | 0.0924 | 0.0121 | 0.0724 | 0.0009 | 0.0070 |
| 25.77 to 26.85 | 0.0397 | 0.0034 | 0.0323 | 0.0005 | 0.0035 |
| 26.85 to 27.92 | 0.0692 | 0.0036 | 0.0582 | 0.0008 | 0.0066 |
| 27.92 to 29.00 | 0.0728 | 0.0049 | 0.0608 | 0.0020 | 0.0050 |
| 29.00 to 30.07 | 0.0787 | 0.0068 | 0.0637 | 0.0047 | 0.0035 |
| 30.07 to 31.14 | 0.0567 | 0.0095 | 0.0424 | 0.0025 | 0.0024 |
| 31.14 to 32.22 | 0.0064 | 0.0016 | 0.0043 | 0.0002 | 0.0003 |

#### Heat capacity and entropy

With x = hν/kT, a mode adds k·x²eˣ/(eˣ − 1)² to the heat capacity, k[x/(eˣ − 1) − ln(1 − e⁻ˣ)] to the entropy, and hν/2 + kT ln(1 − e⁻ˣ) to the free energy. These are averaged over the mesh, and given per atom. The mean square frequency is 251.88 THz², which corresponds to a Debye temperature of (h/k)·√(5⟨ν²⟩/3) = 983 K.

| T (K) | Free energy (meV) | Energy (meV) | Entropy (k) | Cv (k) | Cv (J/(g K)) |
| --- | --- | --- | --- | --- | --- |
| 0 | 82.46 | 82.46 | 0.0000 | 0.0000 | 0.0000 |
| 30 | 82.41 | 82.60 | 0.0735 | 0.1720 | 0.0494 |
| 40 | 82.32 | 82.79 | 0.1375 | 0.2780 | 0.0799 |
| 50 | 82.17 | 83.07 | 0.2110 | 0.3844 | 0.1105 |
| 75 | 81.50 | 84.18 | 0.4152 | 0.6362 | 0.1829 |
| 100 | 80.37 | 85.80 | 0.6300 | 0.8639 | 0.2483 |
| 125 | 78.78 | 87.88 | 0.8452 | 1.0692 | 0.3073 |
| 150 | 76.73 | 90.39 | 1.0568 | 1.2546 | 0.3606 |
| 200 | 71.29 | 96.51 | 1.4632 | 1.5754 | 0.4528 |
| 250 | 64.16 | 103.88 | 1.8439 | 1.8379 | 0.5283 |
| 300 | 55.44 | 112.27 | 2.1984 | 2.0489 | 0.5890 |
| 350 | 45.25 | 121.48 | 2.5273 | 2.2163 | 0.6371 |
| 400 | 33.70 | 131.32 | 2.8322 | 2.3483 | 0.6750 |
| 450 | 20.88 | 141.67 | 3.1151 | 2.4528 | 0.7051 |
| 500 | 6.88 | 152.43 | 3.3780 | 2.5359 | 0.7289 |
| 600 | −24.32 | 174.84 | 3.8518 | 2.6566 | 0.7636 |
| 700 | −59.34 | 198.10 | 4.2677 | 2.7373 | 0.7868 |
| 800 | −97.73 | 221.94 | 4.6371 | 2.7933 | 0.8030 |
| 900 | −139.15 | 246.20 | 4.9686 | 2.8336 | 0.8145 |
| 1000 | −183.28 | 270.75 | 5.2687 | 2.8633 | 0.8231 |

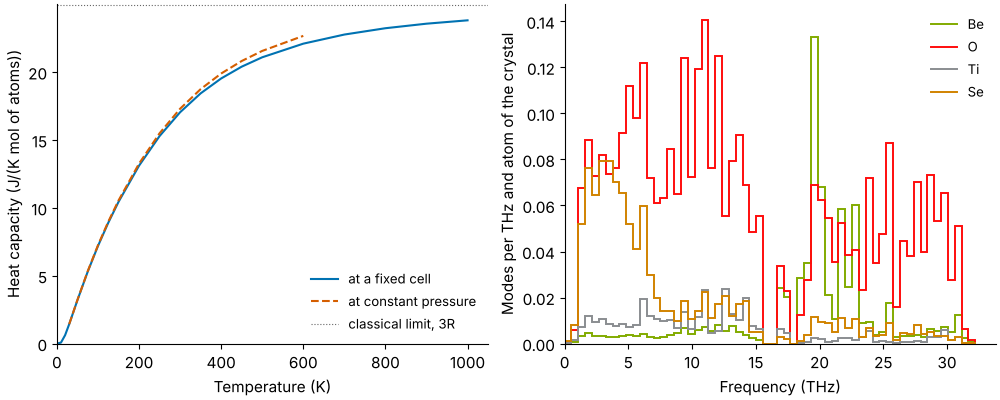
The lattice's heat capacity in S12 (left), and the density of the phonons from which it comes, divided among the elements by their shares of each mode's kinetic energy (right). The curve at constant pressure ends before the strain from warming passes 1.7% in the mean or 3% in one direction.

#### Stiffness

The cell was strained by ±0.6% in each of the six Voigt directions, with shears as engineering strains, and its atoms were relaxed each time. x, y and z are the Cartesian axes in which the conventional cell's unit vectors are a = (−1.000, 0.000, 0.000), b = (−0.129, 0.992, 0.000), c = (−0.319, 0.260, −0.911). Stresses are in GPa, and positive in tension.

| Strain | xx | yy | zz | yz | xz | xy | Energy (meV/atom) | Largest shift (Å) |
| --- | --- | --- | --- | --- | --- | --- | --- | --- |
| +xx | 0.319 | 0.016 | 0.099 | −0.019 | 0.012 | 0.017 | 0.077 | 0.023 |
| −xx | −0.336 | −0.025 | −0.109 | 0.019 | −0.015 | −0.016 | 0.080 | 0.022 |
| +yy | 0.017 | 0.418 | 0.076 | 0.042 | 0.044 | 0.051 | 0.101 | 0.025 |
| −yy | −0.024 | −0.456 | −0.079 | −0.044 | −0.039 | −0.050 | 0.108 | 0.024 |
| +zz | 0.097 | 0.075 | 0.485 | 0.022 | −0.050 | 0.010 | 0.116 | 0.019 |
| −zz | −0.111 | −0.080 | −0.499 | −0.022 | 0.046 | −0.011 | 0.119 | 0.019 |
| +yz | −0.020 | 0.040 | 0.023 | 0.193 | 0.049 | −0.032 | 0.046 | 0.010 |
| −yz | 0.018 | −0.047 | −0.021 | −0.190 | −0.050 | 0.033 | 0.046 | 0.010 |
| +xz | 0.010 | 0.038 | −0.052 | 0.050 | 0.175 | 0.007 | 0.042 | 0.020 |
| −xz | −0.017 | −0.045 | 0.045 | −0.049 | −0.180 | −0.008 | 0.043 | 0.019 |
| +xy | 0.015 | 0.049 | 0.010 | −0.032 | 0.008 | 0.140 | 0.033 | 0.009 |
| −xy | −0.018 | −0.053 | −0.012 | 0.032 | −0.007 | −0.136 | 0.033 | 0.009 |

Each column of the stiffness is the difference between two such stresses over 0.012. So C₁₁ = (0.319 − (−0.336))/0.012 = 54.6 GPa. Making the matrix symmetric and giving it the relaxed structure's symmetry changes no entry by more than 0.1 GPa.

| C (GPa) | xx | yy | zz | yz | xz | xy |
| --- | --- | --- | --- | --- | --- | --- |
| xx | 54.6 | 3.4 | 17.4 | −3.2 | 2.2 | 2.7 |
| yy | 3.4 | 72.8 | 12.9 | 7.2 | 6.9 | 8.5 |
| zz | 17.4 | 12.9 | 82.0 | 3.7 | −8.1 | 1.8 |
| yz | −3.2 | 7.2 | 3.7 | 31.9 | 8.2 | −5.4 |
| xz | 2.2 | 6.9 | −8.1 | 8.2 | 29.6 | 1.2 |
| xy | 2.7 | 8.5 | 1.8 | −5.4 | 1.2 | 23.0 |

Its least eigenvalue is 16.5 GPa, so it resists every strain. Its inverse is the compliance S, and one over the sum of S's upper left nine entries is the static bulk modulus under even pressure, 28.0 GPa.

#### Grüneisen parameters

The force constants were calculated again in each of the twelve strained cells. A mode with eigenvector e and angular frequency ω then has γᵢ = −⟨e|∂D/∂εᵢ|e⟩/(2ω²) = −∂ln ω/∂εᵢ, where D is the dynamical matrix, and its volume parameter is the mean of γ along x, y and z. The optical modes at Γ are these. Modes within 0.005 THz share their mean. No separate long-range electric term is added to the phonons, so the splitting of longitudinal from transverse optical modes is missing at Γ and rough near it.

| Mode | THz | Mostly | γ xx | γ yy | γ zz | γ volume |
| --- | --- | --- | --- | --- | --- | --- |
| 4 | 1.76 | O 77% | 3.33 | 9.56 | −4.84 | 2.68 |
| 5 | 2.84 | O 70% | 0.33 | 0.82 | −0.78 | 0.12 |
| 6 | 3.38 | Se 54% | 1.23 | 1.95 | 0.45 | 1.21 |
| 7 | 3.71 | Se 57% | 0.41 | 1.90 | 0.33 | 0.88 |
| 8 | 3.95 | Se 48% | 1.23 | 1.33 | 0.30 | 0.95 |
| 9 | 4.22 | O 76% | 1.33 | 1.05 | 1.52 | 1.30 |
| 10 | 4.54 | Se 55% | 0.67 | 0.63 | 0.85 | 0.72 |
| 11 | 5.16 | O 84% | 0.84 | 1.70 | 0.57 | 1.04 |
| 12 | 5.21 | O 63% | 0.16 | 0.11 | 0.20 | 0.16 |
| 13 | 5.53 | O 48% | 0.00 | 0.23 | 0.18 | 0.14 |
| 14 | 6.21 | O 53% | 0.66 | 0.49 | 0.52 | 0.56 |
| 15 | 6.35 | O 68% | 0.76 | 0.23 | 1.46 | 0.82 |
| 16 | 6.92 | O 64% | 0.48 | 0.87 | 0.45 | 0.60 |
| 17 | 8.07 | O 77% | −0.84 | −0.23 | −0.36 | −0.47 |
| 18 | 8.49 | O 63% | 0.34 | 0.08 | 0.65 | 0.36 |
| 19 | 9.45 | O 64% | 0.19 | 0.24 | 0.44 | 0.29 |
| 20 | 9.47 | O 85% | 0.31 | −0.01 | 0.08 | 0.13 |
| 21 | 10.09 | O 74% | 0.47 | 0.43 | 0.59 | 0.49 |
| 22 | 10.75 | O 75% | 0.34 | 0.03 | 0.11 | 0.16 |
| 23 | 10.85 | O 81% | 0.46 | 0.57 | 0.41 | 0.48 |
| 24 | 11.20 | O 77% | 0.65 | 0.48 | 0.58 | 0.57 |
| 25 | 11.82 | O 84% | 0.43 | 0.07 | 0.58 | 0.36 |
| 26 | 12.08 | O 81% | 0.48 | 0.42 | 0.43 | 0.44 |
| 27 | 12.59 | O 51% | 0.07 | −0.09 | 0.30 | 0.09 |
| 28 | 13.32 | O 69% | 0.50 | 0.40 | 0.69 | 0.53 |
| 29 | 13.60 | O 79% | 0.07 | −0.06 | 0.28 | 0.09 |
| 30 | 14.12 | O 51% | 0.36 | 0.75 | 0.74 | 0.62 |
| 31 | 14.75 | O 81% | 0.31 | 0.08 | 0.65 | 0.34 |
| 32 | 16.95 | O 57% | 0.60 | 0.48 | 0.26 | 0.45 |
| 33 | 18.57 | Be 72% | 0.95 | 0.39 | 0.95 | 0.77 |
| 34 | 19.49 | Be 55% | 0.37 | 0.03 | 0.29 | 0.23 |
| 35 | 19.69 | Be 65% | 0.36 | 0.28 | 0.58 | 0.41 |
| 36 | 20.15 | Be 55% | 0.48 | 0.24 | 0.37 | 0.36 |
| 37 | 20.30 | O 61% | 0.22 | 0.09 | 0.48 | 0.26 |
| 38 | 21.10 | O 83% | 0.50 | 0.09 | 0.10 | 0.23 |
| 39 | 21.77 | Be 49% | 0.19 | 0.29 | 0.21 | 0.23 |
| 40 | 22.73 | Be 61% | 0.00 | 0.08 | 0.06 | 0.05 |
| 41 | 23.67 | O 69% | 0.04 | −0.11 | 0.14 | 0.02 |
| 42 | 24.08 | O 84% | 0.38 | 0.00 | 0.15 | 0.18 |
| 43 | 25.66 | O 77% | −0.19 | 0.15 | 0.19 | 0.05 |
| 44 | 26.27 | O 83% | −0.07 | 0.05 | 0.05 | 0.01 |
| 45 | 27.78 | O 87% | −0.18 | −0.13 | −0.07 | −0.13 |
| 46 | 28.99 | O 83% | −0.04 | 0.02 | 0.06 | 0.01 |
| 47 | 29.11 | O 80% | −0.19 | −0.06 | −0.02 | −0.09 |
| 48 | 30.19 | O 78% | 0.21 | 0.09 | 0.28 | 0.19 |

Over the whole mesh, with the branches numbered by frequency at each wave vector:

| Branch | Range (THz) | Mean γ | Its standard deviation | Heat capacity at 300 K (k) | Mostly |
| --- | --- | --- | --- | --- | --- |
| 1 | 0.41i to 1.69 | 1.88 | 1.35 | 0.992 | O 54% |
| 2 | 0.30 to 2.12 | 1.65 | 0.72 | 0.994 | Se 46% |
| 3 | 0.45 to 2.54 | 1.64 | 0.74 | 0.991 | O 47% |
| 4 | 1.67 to 3.03 | 1.31 | 0.70 | 0.988 | O 48% |
| 5 | 2.50 to 3.21 | 0.87 | 0.54 | 0.983 | O 52% |
| 6 | 2.70 to 3.58 | 1.06 | 0.37 | 0.979 | Se 48% |
| 7 | 3.11 to 3.91 | 0.77 | 0.28 | 0.974 | Se 48% |
| 8 | 3.60 to 4.36 | 0.55 | 0.25 | 0.968 | Se 48% |
| 9 | 3.95 to 4.68 | 0.65 | 0.25 | 0.961 | O 54% |
| 10 | 4.31 to 5.06 | 0.74 | 0.23 | 0.954 | O 57% |
| 11 | 4.74 to 5.34 | 0.79 | 0.22 | 0.947 | O 64% |
| 12 | 5.20 to 5.67 | 0.75 | 0.22 | 0.939 | O 67% |
| 13 | 5.53 to 6.11 | 0.61 | 0.25 | 0.930 | O 61% |
| 14 | 5.92 to 6.41 | 0.36 | 0.20 | 0.922 | O 59% |
| 15 | 6.20 to 6.82 | 0.44 | 0.17 | 0.915 | O 60% |
| 16 | 6.72 to 7.28 | 0.33 | 0.21 | 0.901 | O 64% |
| 17 | 7.16 to 8.12 | −0.07 | 0.23 | 0.882 | O 70% |
| 18 | 7.95 to 8.69 | 0.22 | 0.12 | 0.863 | O 75% |
| 19 | 8.59 to 9.46 | 0.31 | 0.13 | 0.842 | O 77% |
| 20 | 8.89 to 9.77 | 0.15 | 0.17 | 0.828 | O 75% |
| 21 | 9.44 to 10.35 | 0.33 | 0.15 | 0.813 | O 78% |
| 22 | 10.13 to 10.82 | 0.48 | 0.11 | 0.797 | O 80% |
| 23 | 10.61 to 11.13 | 0.33 | 0.07 | 0.783 | O 74% |
| 24 | 10.88 to 11.55 | 0.38 | 0.07 | 0.772 | O 70% |
| 25 | 11.63 to 12.06 | 0.43 | 0.06 | 0.750 | O 80% |
| 26 | 12.08 to 12.34 | 0.36 | 0.08 | 0.735 | O 81% |
| 27 | 12.58 to 12.93 | 0.20 | 0.08 | 0.714 | O 53% |
| 28 | 13.15 to 13.59 | 0.39 | 0.07 | 0.694 | O 73% |
| 29 | 13.55 to 14.06 | 0.35 | 0.11 | 0.677 | O 74% |
| 30 | 14.05 to 14.75 | 0.50 | 0.06 | 0.658 | O 62% |
| 31 | 14.76 to 15.37 | 0.36 | 0.04 | 0.629 | O 80% |
| 32 | 16.96 to 17.42 | 0.50 | 0.04 | 0.552 | O 48% |
| 33 | 18.54 to 19.53 | 0.57 | 0.13 | 0.490 | Be 58% |
| 34 | 19.43 to 19.74 | 0.35 | 0.08 | 0.468 | Be 62% |
| 35 | 19.71 to 19.98 | 0.35 | 0.05 | 0.460 | Be 62% |
| 36 | 19.94 to 20.41 | 0.32 | 0.05 | 0.450 | O 46% |
| 37 | 20.37 to 21.28 | 0.23 | 0.03 | 0.428 | O 65% |
| 38 | 21.13 to 21.85 | 0.26 | 0.03 | 0.402 | O 46% |
| 39 | 21.75 to 22.70 | 0.16 | 0.07 | 0.383 | O 49% |
| 40 | 22.66 to 23.49 | 0.08 | 0.02 | 0.364 | Be 52% |
| 41 | 23.47 to 24.26 | 0.09 | 0.05 | 0.336 | O 76% |
| 42 | 24.08 to 25.67 | 0.14 | 0.05 | 0.308 | O 82% |
| 43 | 25.62 to 26.29 | 0.07 | 0.02 | 0.286 | O 76% |
| 44 | 26.28 to 27.82 | 0.01 | 0.05 | 0.257 | O 83% |
| 45 | 27.46 to 28.74 | −0.05 | 0.03 | 0.235 | O 84% |
| 46 | 28.62 to 29.33 | −0.03 | 0.03 | 0.214 | O 84% |
| 47 | 29.14 to 30.16 | −0.02 | 0.05 | 0.199 | O 80% |
| 48 | 30.20 to 32.21 | 0.17 | 0.05 | 0.179 | O 74% |

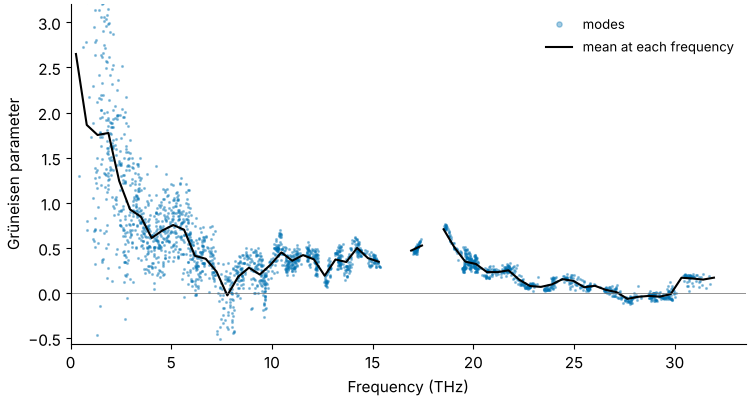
The volume Grüneisen parameters of 2,500 modes of S12 picked at random from the mesh, of which 18 lie outside the plot. A positive one softens as the crystal swells. Modes with a negative one hold 5.0% of the heat capacity at 300 K.

#### Expansion to first order

Warming at a fixed cell builds up a thermal pressure, positive in compression, whose slope with temperature is Σ c·γᵢ/V over the modes, where c is a mode's heat capacity. Letting the cell yield turns that into α = S·Σ c·γ/V. At 300 K, Cv = 2.0489 k per atom and V = 12.776 Å³ per atom, so Cv/V = 2.2142 MPa/K.

| Direction | γ, weighted by heat capacity | Thermal pressure's slope (MPa/K) | α (10⁻⁶/K) |
| --- | --- | --- | --- |
| xx | 0.532 | 1.177 | 18.19 |
| yy | 0.922 | 2.041 | 30.85 |
| zz | 0.279 | 0.617 | 2.56 |
| yz | −0.118 | −0.261 | −24.05 |
| xz | 0.265 | 0.588 | 19.94 |
| xy | −0.116 | −0.256 | −31.49 |

The first three add up to a volume coefficient of 51.6×10⁻⁶/K, and the shears are engineering strains. The tensor's principal values are −3.1, 7.7, 46.9×10⁻⁶/K. Zero-point motion alone swells the static cell by 0.91% in volume. The heat capacity at constant pressure adds T·V·α·C·α, which is 0.0311 k per atom at 300 K.

| T (K) | γ = αBV/Cv | α along a (10⁻⁶/K) | along b | along c | α volume | Volume over the static one (%) | Cp (J/(K mol of atoms)) |
| --- | --- | --- | --- | --- | --- | --- | --- |
| 30 | 1.980 | 4.24 | 13.05 | 4.64 | 13.12 | 0.923 | 1.433 |
| 40 | 1.735 | 6.09 | 17.63 | 6.72 | 18.59 | 0.939 | 2.319 |
| 50 | 1.551 | 7.59 | 20.98 | 8.39 | 22.97 | 0.959 | 3.210 |
| 75 | 1.250 | 10.21 | 26.21 | 11.43 | 30.65 | 1.027 | 5.323 |
| 100 | 1.071 | 11.94 | 29.06 | 13.53 | 35.65 | 1.110 | 7.238 |
| 125 | 0.954 | 13.26 | 30.80 | 15.10 | 39.32 | 1.204 | 8.967 |
| 150 | 0.873 | 14.34 | 31.97 | 16.34 | 42.20 | 1.306 | 10.533 |
| 200 | 0.766 | 16.05 | 33.39 | 18.15 | 46.51 | 1.529 | 13.251 |
| 250 | 0.699 | 17.29 | 34.18 | 19.35 | 49.49 | 1.769 | 15.486 |
| 300 | 0.653 | 18.18 | 34.67 | 20.17 | 51.59 | 2.022 | 17.294 |
| 350 | 0.622 | 18.82 | 34.98 | 20.74 | 53.10 | 2.284 | 18.739 |
| 400 | 0.599 | 19.29 | 35.18 | 21.14 | 54.19 | 2.553 | 19.890 |
| 450 | 0.582 | 19.64 | 35.33 | 21.44 | 55.01 | 2.826 | 20.810 |
| 500 | 0.569 | 19.90 | 35.43 | 21.66 | 55.64 | 3.102 | 21.554 |
| 600 | 0.552 | 20.26 | 35.57 | 21.96 | 56.50 | 3.663 | 22.661 |

Under 30 K the mesh is too coarse for the few modes that count. By 700 K the strain from warming has passed 1.7% in the mean or 3% in one direction, and a theory of first order gives no value.

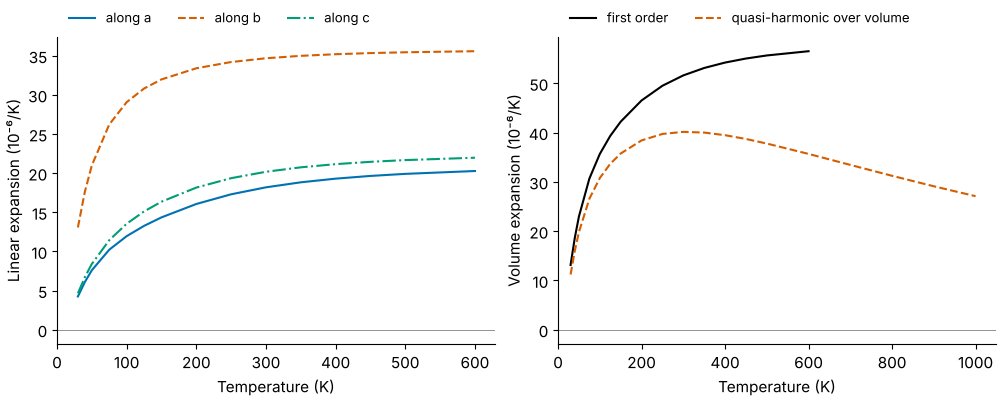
The coefficients of thermal expansion of S12, along the conventional cell's axes to first order (left) and of its volume (right). The first-order curves end before the strain from warming passes 1.7% in the mean or 3% in one direction. The quasi-harmonic curve ends where its least free energy leaves the volumes in the fit, or at 1,000 K.

#### The quasi-harmonic approximation over volume

At each of these volumes the cell's shape and the atoms were relaxed in the static potential, and the phonons were calculated again. Energies are in meV per atom, the static one being measured from the static minimum.

| Change (%) | Volume (Å³/atom) | Static energy | Static pressure (GPa) | Lowest mode (THz) | Mean (THz) | Phonons' free energy at 0 K | 300 K | 600 K | 900 K | In the fit |
| --- | --- | --- | --- | --- | --- | --- | --- | --- | --- | --- |
| −3.5 | 12.329 | 1.53 | 1.158 | 0.38i | 13.419 | 83.24 | 57.15 | −21.24 | −134.63 | yes |
| −2.0 | 12.520 | 0.48 | 0.617 | 0.38i | 13.362 | 82.89 | 56.39 | −22.59 | −136.61 | yes |
| −1.0 | 12.648 | 0.12 | 0.294 | 0.40i | 13.326 | 82.67 | 55.90 | −23.48 | −137.91 | yes |
| 0.0 | 12.776 | 0.00 | 0.000 | 0.41i | 13.292 | 82.46 | 55.44 | −24.31 | −139.14 | yes |
| 1.0 | 12.904 | 0.11 | −0.266 | 0.43i | 13.260 | 82.26 | 55.00 | −25.12 | −140.33 | yes |
| 2.0 | 13.031 | 0.42 | −0.507 | 0.41i | 13.231 | 82.08 | 54.60 | −25.84 | −141.38 | yes |
| 3.5 | 13.223 | 1.22 | −0.823 | 0.46i | 13.192 | 81.84 | 54.07 | −26.79 | −142.77 | yes |
| 5.0 | 13.415 | 2.37 | −1.086 | 0.46i | 13.160 | 81.64 | 53.66 | −27.54 | −143.88 | yes |
| 7.0 | 13.670 | 4.34 | −1.388 | 0.48i | 13.127 | 81.43 | 53.35 | −28.04 | −144.59 | yes |
| 9.5 | 13.989 | 7.49 | −1.768 | 0.43i | 13.081 | 81.15 | 52.95 | −28.68 | −145.50 | yes |

Modes that are imaginary or under 0.1 THz are left out of the sums, and take their entropy with them. So the fit uses the longest run of volumes round the static one in which a real lowest mode keeps a third of its frequency, the share that is left out changes by under 0.05%, the cell relaxed, and the results lie on smooth curves.

The static energy is fitted by a third-order Birch–Murnaghan curve, which gives the calculated pressures within 0.07 GPa, and the phonons' free energy by a parabola, which misses it at 300 K by at most 0.072 meV per atom. Their sum F is least at the equilibrium volume. There B = V·∂²F/∂V², α = (∂s/∂V)/B with s the entropy, and Cp = Cv + T·V·B·α².

| T (K) | Volume (Å³/atom) | B (GPa) | α volume (10⁻⁶/K) | The same to first order | Cp (J/(K mol of atoms)) |
| --- | --- | --- | --- | --- | --- |
| 0 | 12.8908 | 27.4 | 0.0 | 0.0 | 0.000 |
| 50 | 12.8962 | 27.4 | 19.8 | 23.0 | 3.241 |
| 75 | 12.9037 | 27.5 | 26.6 | 30.7 | 5.340 |
| 100 | 12.9132 | 27.6 | 30.8 | 35.7 | 7.241 |
| 125 | 12.9236 | 27.7 | 33.7 | 39.3 | 8.958 |
| 150 | 12.9348 | 27.8 | 35.7 | 42.2 | 10.512 |
| 200 | 12.9589 | 28.1 | 38.4 | 46.5 | 13.204 |
| 250 | 12.9842 | 28.3 | 39.7 | 49.5 | 15.408 |
| 300 | 13.0104 | 28.6 | 40.1 | 51.6 | 17.182 |
| 350 | 13.0361 | 28.9 | 40.0 | 53.1 | 18.589 |
| 400 | 13.0623 | 29.3 | 39.5 | 54.2 | 19.701 |
| 450 | 13.0876 | 29.6 | 38.7 | 55.0 | 20.580 |
| 500 | 13.1130 | 30.0 | 37.8 | 55.6 | 21.280 |
| 600 | 13.1611 | 30.8 | 35.7 | 56.5 | 22.297 |
| 700 | 13.2068 | 31.6 | 33.4 | none | 22.975 |
| 800 | 13.2496 | 32.6 | 31.2 | none | 23.444 |
| 900 | 13.2894 | 33.6 | 29.1 | none | 23.779 |
| 1000 | 13.3268 | 34.6 | 27.1 | none | 24.023 |

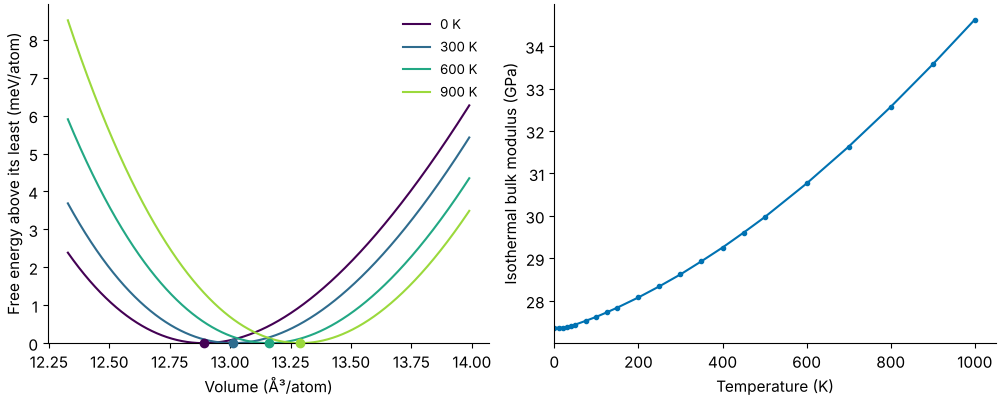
The fitted quasi-harmonic free energy of S12 against volume, each curve measured from its own lowest value, with a dot on each minimum that lies inside the range (left). The bulk modulus is the curvature at the minimum (right).

#### Error bars

The first-order calculation was repeated with a supercell of 1360 atoms, a mesh of 10×6×6 and strains of ±1.0%. Its lowest mode is 0.13 THz. At 300 K the two runs give the following.

| Run | α along a (10⁻⁶/K) | along b | along c | α volume | γ = αBV/Cv | Static B (GPa) | Cp (J/(K mol of atoms)) | Entropy (J/(K mol of atoms)) |
| --- | --- | --- | --- | --- | --- | --- | --- | --- |
| Main | 18.18 | 34.67 | 20.17 | 51.59 | 0.65 | 28.04 | 17.29 | 18.28 |
| Repeated | 18.03 | 34.46 | 20.00 | 51.21 | 0.65 | 28.06 | 17.29 | 18.29 |

The fit over volume was repeated without an outer volume.

| Fit | B (GPa) | α volume (10⁻⁶/K) |
| --- | --- | --- |
| All volumes | 28.62 | 40.13 |
| Without the smallest | 28.66 | 41.06 |
| Without the largest | 28.73 | 40.16 |

The potential was tested against r²SCAN+rVV10 in a cell of 16 atoms of S12, at rest and with every atom moved at random by about 0.06 Å along each axis, one way and then the opposite way. The part of the forces that changes sign is harmonic, and the part that keeps its sign is anharmonic.

| Part | DFT's rms force (eV/Å) | The potential's over DFT's, by least squares | Rms miss |
| --- | --- | --- | --- |
| Harmonic | 1.9143 | 1.00 | 3% |
| Anharmonic | 0.5812 | 0.98 | 4% |

Scaling each set of constants to match DFT gives a further row. The expansion goes as the cubic constants over the square of the harmonic ones, γ as their plain ratio, B as the harmonic ones, and the entropy as −1.5R times their logarithm.

| Value | Source | Arithmetic | Change |
| --- | --- | --- | --- |
| Volume expansion, first order (10⁻⁶/K) | supercell, mesh and strain | 51.21 − 51.59 | −0.38 |
| Volume expansion, first order (10⁻⁶/K) | the two theories | 40.13 − 51.59 | −11.46 |
| Volume expansion, first order (10⁻⁶/K) | the potential against DFT | 51.59 × (1.00²/0.98 − 1) | 1.05 |
| Volume expansion, quasi-harmonic over volume (10⁻⁶/K) | the two theories | 51.59 − 40.13 | 11.46 |
| Volume expansion, quasi-harmonic over volume (10⁻⁶/K) | the fit's range | 41.06 − 40.13 | 0.93 |
| Volume expansion, quasi-harmonic over volume (10⁻⁶/K) | the potential against DFT | 40.13 × (1.00²/0.98 − 1) | 0.82 |
| Grüneisen parameter, αBV/Cv | supercell, mesh and strain | 0.65 − 0.65 | 0.00 |
| Grüneisen parameter, αBV/Cv | the two theories | −11.46 × 0.0127, which is BV/Cv in 10⁶ K | −0.15 |
| Grüneisen parameter, αBV/Cv | the potential against DFT | 0.65 × (1.00/0.98 − 1) | 0.01 |
| Cp (J/(K mol of atoms)) | supercell, mesh and strain | 17.29 − 17.29 | 0.00 |
| Cp (J/(K mol of atoms)) | the expansion's bar | 2 × 11.51/57.76 × 0.26, which is Cp − Cv; 57.76 is the sum of the principal expansions without their signs | 0.10 |
| Vibrational entropy (J/(K mol of atoms)) | supercell, mesh and strain | 18.29 − 18.28 | 0.01 |
| Vibrational entropy (J/(K mol of atoms)) | the potential against DFT | 1.5R × ln 1.00 | 0.00 |
| Static bulk modulus (GPa) | supercell, mesh and strain | 28.06 − 28.04 | 0.02 |
| Static bulk modulus (GPa) | the potential against DFT | 28.04 × (1/1.00 − 1) | 0.00 |
| Bulk modulus, quasi-harmonic over volume (GPa) | the fit's range | 28.73 − 28.62 | 0.11 |
| Bulk modulus, quasi-harmonic over volume (GPa) | the potential against DFT | 28.62 × (1/1.00 − 1) | 0.00 |

A value's bar is the root of the sum of the squares of its changes, and at least one in the last place that is printed.

### The polymorph's values

| At 300 K | Value | Error bar | The bar covers |
| --- | --- | --- | --- |
| Volume expansion, first order (10⁻⁶/K) | 51.6 | ±11.5 | supercell, mesh and strain; the two theories; the potential against DFT |
| Volume expansion, quasi-harmonic over volume (10⁻⁶/K) | 40.1 | ±11.5 | the two theories; the fit's range; the potential against DFT |
| Grüneisen parameter, αBV/Cv | 0.65 | ±0.15 | supercell, mesh and strain; the two theories; the potential against DFT |
| Cp (J/(K mol of atoms)) | 17.29 | ±0.10 | supercell, mesh and strain; the expansion's bar |
| Vibrational entropy (J/(K mol of atoms)) | 18.28 | ±0.01 | supercell, mesh and strain; the potential against DFT |
| Static bulk modulus (GPa) | 28.0 | ±0.1 | supercell, mesh and strain; the potential against DFT |
| Bulk modulus, quasi-harmonic over volume (GPa) | 28.6 | ±0.1 | the fit's range; the potential against DFT |
| Cp (J/(g K)) | 0.598 | ±0.003 | supercell, mesh and strain; the expansion's bar |
| Debye temperature of the hot limit, from the mean square frequency (K) | 983 | not calculated | nothing |

The linear expansion of S12 at 300 K, to first order and in 10⁻⁶/K, is:

| Run | Along a | Along b | Along c | Least principal value | Middle | Greatest |
| --- | --- | --- | --- | --- | --- | --- |
| Main | 18.2 | 34.7 | 20.2 | −3.1 | 7.7 | 46.9 |
| Repeated with other settings | 18.0 | 34.5 | 20.0 | −3.1 | 7.6 | 46.6 |

As a test, six supercells were drawn from the harmonic phonons' own distribution of displacements, with zero-point motion. This is the rms force that the harmonic constants miss in them, as a share of the whole, at the first of 100, 300 and 600 K where it passes 40%. The test's supercell is smaller than the phonons', and has harmonic constants of its own. A large share need not shift an element's mean frequency much.

| T (K) | All atoms of S12 | Be | O | Ti | Se |
| --- | --- | --- | --- | --- | --- |
| 600 | 40% | 39% | 42% | 26% | 39% |

No bar covers anharmonicity beyond the quasi-harmonic level or the functional's error. The test against DFT enters only as overall ratios of the forces in a fixed cell, and strains nothing, so the potential's error can be far over these bars, most of all in the bulk modulus. With the force constants interpolated between the supercell's own wave vectors, S12 has imaginary modes down to 0.43i THz, which are left out of any sum that meets them. At q = (1/27, −1/27, 1/9) in the conventional cell's reciprocal axes, interpolation gives 0.43i THz, and a supercell that holds that wave vector gives 0.48 THz. So that mode is an artefact of the interpolation. False softness tends to overstate the atoms' thermal motion, and makes other values that hang on the lowest modes less sure. For O in S12 42% of the rms force isn't harmonic at 600 K, so that element's motion is rough from there. No separate long-range electric term is added to the phonons, so the splitting of longitudinal from transverse optical modes is missing at Γ and rough near it. Values above room temperature assume that the phase survives.

The quasi-harmonic bulk modulus rises on warming here, which is suspect. The scan over volume keeps the shape of least static energy at each volume, and not that of least free energy. In another structure, where that was tested by freeing all six strains, it had left the expansion above 300 K too low. So the quasi-harmonic values are rough, most of all when hot.

## Thermal conductivity of the lattice of polymorph S12

The phonons here are calculated in the learned interatomic potential that was used for the structure search.

Phonons carry heat in two ways. Each mode travels as a particle until it is scattered, which gives κ = Σ c·v·v·τ/V from its heat capacity c, group velocity v and lifetime τ. Where branches lie closer together than their widths, heat also passes between them like a wave. That second part, the coherence, comes from the terms of the Green–Kubo formula that join two different branches at one wave vector, each weighted by a Lorentzian of their difference in frequency with the sum of their widths. It is negligible in simple crystals, but its share grows with temperature, and it can dominate in large or soft cells. Both need the modes' widths, and so the cubic part of the energy.

### Polymorph S12

The structure (16 atoms in the primitive cell) is at rest in the potential, and its harmonic constants come from a supercell of 2576 atoms.

#### How anharmonic it is

Six supercells were drawn at each temperature from the harmonic phonons' own distribution of displacements, with zero-point motion and without modes under 0.3 THz. The measure is the rms of the force that the harmonic constants miss, over the rms of the whole force. The test's supercell is smaller than the phonons', and has harmonic constants of its own. Perturbation theory is taken here to be rough where that passes 0.4.

| T (K) | All atoms | Be | O | Ti | Se |
| --- | --- | --- | --- | --- | --- |
| 100 | 0.202 | 0.285 | 0.192 | 0.161 | 0.202 |
| 300 | 0.283 | 0.292 | 0.290 | 0.188 | 0.290 |
| 600 | 0.399 | 0.391 | 0.424 | 0.261 | 0.392 |

#### Third-order force constants

Each atom of the primitive cell was moved by ±0.03 Å along each axis, together with each atom within 5.07 Å of it, in a supercell of 128 atoms. That took 25,056 supercells. From the force F on a third atom, Φ = −[F(+,+) − F(+,−) − F(−,+) + F(−,−)]/(4h²), where h is the step. The constants were kept for the 15,184 ordered sets of three atoms, the first in the primitive cell, that all lie within that range of one another. They should not depend on the order of the three, and averaging over the orders changed them by 0.26%. They should also sum to zero over any one atom, since moving the whole crystal costs nothing. The cut-off breaks that rule slightly, and restoring it changed them by 0.83%.

#### Widths

A mode decays into two others, or merges with one, at a rate given by the golden rule, and its width is that rate over 2π. The sum runs over a mesh of 490 wave vectors, of which 246 are distinct, with tetrahedra for the conservation of energy. Natural isotopes add a width that doesn't depend on temperature. Widths here are full widths in THz, and a lifetime is τ = 1/(2π × width). These are the optical modes at Γ. The rule fails for a mode that is wider than its frequency, and overstates the isotopes' width in a flat branch. No separate long-range electric term is added to the phonons, so the splitting of longitudinal from transverse optical modes is missing at Γ and rough near it.

| Mode | THz | Width at 100 K | 300 K | 600 K | From isotopes | Lifetime at 300 K (ps) |
| --- | --- | --- | --- | --- | --- | --- |
| 4 | 1.76 | 0.0562 | 0.2108 | 0.4360 | 0.0001 | 0.755 |
| 5 | 2.84 | 0.1667 | 0.5339 | 1.0816 | 0.0003 | 0.298 |
| 6 | 3.38 | 0.0367 | 0.1235 | 0.2538 | 0.0009 | 1.28 |
| 7 | 3.71 | 0.0840 | 0.2664 | 0.5392 | 0.0011 | 0.595 |
| 8 | 3.95 | 0.0433 | 0.1432 | 0.2936 | 0.0009 | 1.10 |
| 9 | 4.22 | 0.0483 | 0.1711 | 0.3565 | 0.0005 | 0.928 |
| 10 | 4.54 | 0.0400 | 0.1345 | 0.2786 | 0.0020 | 1.17 |
| 11 | 5.16 | 0.0709 | 0.2427 | 0.5034 | 0.0005 | 0.655 |
| 12 | 5.21 | 0.0488 | 0.1770 | 0.3707 | 0.0007 | 0.896 |
| 13 | 5.53 | 0.0886 | 0.2706 | 0.5481 | 0.0015 | 0.585 |
| 14 | 6.21 | 0.0558 | 0.1714 | 0.3520 | 0.0037 | 0.909 |
| 15 | 6.35 | 0.1157 | 0.3409 | 0.6883 | 0.0017 | 0.464 |
| 16 | 6.92 | 0.0682 | 0.2084 | 0.4264 | 0.0020 | 0.756 |
| 17 | 8.07 | 0.3082 | 0.9798 | 1.9889 | 0.0010 | 0.162 |
| 18 | 8.49 | 0.0746 | 0.2315 | 0.4757 | 0.0033 | 0.678 |
| 19 | 9.45 | 0.1064 | 0.3177 | 0.6579 | 0.0010 | 0.499 |
| 20 | 9.47 | 0.0844 | 0.2556 | 0.5248 | 0.0014 | 0.619 |
| 21 | 10.09 | 0.1896 | 0.5185 | 1.0399 | 0.0011 | 0.306 |
| 22 | 10.75 | 0.0778 | 0.2250 | 0.4603 | 0.0029 | 0.698 |
| 23 | 10.85 | 0.0794 | 0.2608 | 0.5423 | 0.0024 | 0.605 |
| 24 | 11.20 | 0.1032 | 0.3013 | 0.6167 | 0.0040 | 0.521 |
| 25 | 11.82 | 0.0792 | 0.2438 | 0.5056 | 0.0032 | 0.644 |
| 26 | 12.08 | 0.1201 | 0.3648 | 0.7462 | 0.0000 | 0.436 |
| 27 | 12.59 | 0.0643 | 0.1800 | 0.3687 | 0.0000 | 0.884 |
| 28 | 13.32 | 0.1338 | 0.3476 | 0.7010 | 0.0075 | 0.448 |
| 29 | 13.60 | 0.1942 | 0.4928 | 0.9740 | 0.0019 | 0.322 |
| 30 | 14.12 | 0.0940 | 0.2337 | 0.4736 | 0.0189 | 0.630 |
| 31 | 14.75 | 0.2082 | 0.5195 | 1.0417 | 0.0000 | 0.306 |
| 32 | 16.95 | 0.1432 | 0.3860 | 0.7913 | 0.0000 | 0.412 |
| 33 | 18.57 | 0.1742 | 0.5539 | 1.1666 | 0.0004 | 0.287 |
| 34 | 19.49 | 0.1391 | 0.3381 | 0.6812 | 0.0017 | 0.468 |
| 35 | 19.69 | 0.1396 | 0.3789 | 0.7932 | 0.0003 | 0.420 |
| 36 | 20.15 | 0.1326 | 0.3203 | 0.6433 | 0.0037 | 0.491 |
| 37 | 20.30 | 0.1283 | 0.3301 | 0.6792 | 0.0006 | 0.481 |
| 38 | 21.10 | 0.1524 | 0.3516 | 0.6904 | 0.0047 | 0.447 |
| 39 | 21.77 | 0.1755 | 0.3743 | 0.7222 | 0.0031 | 0.422 |
| 40 | 22.73 | 0.0969 | 0.2192 | 0.4304 | 0.0098 | 0.695 |
| 41 | 23.67 | 0.1367 | 0.2712 | 0.5113 | 0.0065 | 0.573 |
| 42 | 24.08 | 0.1892 | 0.3851 | 0.7260 | 0.0036 | 0.409 |
| 43 | 25.66 | 0.1965 | 0.3848 | 0.7233 | 0.0357 | 0.378 |
| 44 | 26.27 | 0.1726 | 0.3467 | 0.6524 | 0.0000 | 0.459 |
| 45 | 27.78 | 0.1588 | 0.2854 | 0.5149 | 0.0151 | 0.530 |
| 46 | 28.99 | 0.3247 | 0.4971 | 0.8521 | 0.0123 | 0.312 |
| 47 | 29.11 | 0.2712 | 0.4864 | 0.8754 | 0.0037 | 0.325 |
| 48 | 30.19 | 0.3596 | 0.5758 | 0.9933 | 0.0000 | 0.276 |

Over the whole mesh at 300 K, with the branches numbered by frequency and the means weighted by heat capacity:

| Branch | Mean THz | Heat capacity (kJ/(m³ K)) | Mean speed (km/s) | Mean width (THz) | Particle conductivity (mW/(m K)) |
| --- | --- | --- | --- | --- | --- |
| 1 | 1.35 | 67.1 | 1.235 | 0.1272 | 218.7 |
| 2 | 1.68 | 67.0 | 1.306 | 0.0742 | 262.6 |
| 3 | 2.02 | 66.8 | 1.302 | 0.0950 | 183.1 |
| 4 | 2.41 | 66.7 | 1.231 | 0.1222 | 82.9 |
| 5 | 2.81 | 66.4 | 0.921 | 0.2118 | 23.0 |
| 6 | 3.17 | 66.1 | 0.998 | 0.1693 | 26.0 |
| 7 | 3.53 | 65.8 | 0.939 | 0.1823 | 20.7 |
| 8 | 3.94 | 65.3 | 0.954 | 0.1944 | 22.1 |
| 9 | 4.35 | 64.9 | 0.863 | 0.1940 | 17.6 |
| 10 | 4.70 | 64.4 | 0.869 | 0.1994 | 15.8 |
| 11 | 5.07 | 64.0 | 0.770 | 0.2131 | 11.5 |
| 12 | 5.43 | 63.5 | 0.700 | 0.2131 | 9.7 |
| 13 | 5.86 | 62.8 | 0.788 | 0.2105 | 11.8 |
| 14 | 6.18 | 62.3 | 0.665 | 0.2400 | 7.5 |
| 15 | 6.49 | 61.8 | 0.837 | 0.2550 | 12.5 |
| 16 | 7.01 | 60.9 | 0.723 | 0.2486 | 8.7 |
| 17 | 7.73 | 59.6 | 1.119 | 0.5746 | 9.2 |
| 18 | 8.36 | 58.3 | 0.744 | 0.3507 | 6.3 |
| 19 | 9.05 | 56.9 | 1.040 | 0.3378 | 16.2 |
| 20 | 9.49 | 55.9 | 0.732 | 0.4132 | 5.9 |
| 21 | 9.95 | 54.9 | 0.851 | 0.3733 | 10.5 |
| 22 | 10.44 | 53.8 | 0.582 | 0.4244 | 6.1 |
| 23 | 10.84 | 52.9 | 0.497 | 0.2788 | 3.4 |
| 24 | 11.16 | 52.1 | 0.671 | 0.2629 | 6.2 |
| 25 | 11.79 | 50.6 | 0.437 | 0.2541 | 2.6 |
| 26 | 12.20 | 49.6 | 0.310 | 0.4718 | 0.7 |
| 27 | 12.77 | 48.3 | 0.330 | 0.2462 | 1.3 |
| 28 | 13.33 | 46.9 | 0.426 | 0.2874 | 1.9 |
| 29 | 13.79 | 45.7 | 0.495 | 0.3495 | 2.0 |
| 30 | 14.30 | 44.4 | 0.651 | 0.2460 | 5.4 |
| 31 | 15.08 | 42.5 | 0.533 | 0.4089 | 1.9 |
| 32 | 17.17 | 37.3 | 0.422 | 0.4146 | 1.0 |
| 33 | 18.94 | 33.1 | 0.898 | 0.4267 | 5.0 |
| 34 | 19.59 | 31.6 | 0.446 | 0.3452 | 1.2 |
| 35 | 19.82 | 31.0 | 0.428 | 0.3624 | 1.1 |
| 36 | 20.12 | 30.4 | 0.485 | 0.3507 | 1.5 |
| 37 | 20.79 | 28.9 | 0.934 | 0.3092 | 6.0 |
| 38 | 21.60 | 27.1 | 0.772 | 0.3398 | 4.4 |
| 39 | 22.22 | 25.9 | 1.135 | 0.2973 | 10.0 |
| 40 | 22.86 | 24.6 | 0.747 | 0.2834 | 4.3 |
| 41 | 23.82 | 22.7 | 0.789 | 0.3275 | 3.2 |
| 42 | 24.86 | 20.8 | 1.641 | 0.4019 | 10.3 |
| 43 | 25.72 | 19.3 | 0.376 | 0.3499 | 1.2 |
| 44 | 26.92 | 17.3 | 1.987 | 0.3572 | 16.0 |
| 45 | 27.89 | 15.9 | 1.142 | 0.4053 | 3.9 |
| 46 | 28.93 | 14.4 | 0.760 | 0.4288 | 1.6 |
| 47 | 29.65 | 13.5 | 1.058 | 0.5154 | 2.3 |
| 48 | 30.78 | 12.1 | 1.505 | 0.6366 | 3.8 |

The heat capacity comes to 2.21 MJ/(m³ K), and the last column to 1.09 W/(m K). The mean mode moves at 0.82 km/s and has a width of 0.28 THz, against a mean spacing between branches of 32.21/48 = 0.67 THz. Weighted by the particle conductivity, the median speed is 2.26 km/s, the median lifetime 3.0 ps and the median mean free path 5.8 nm.

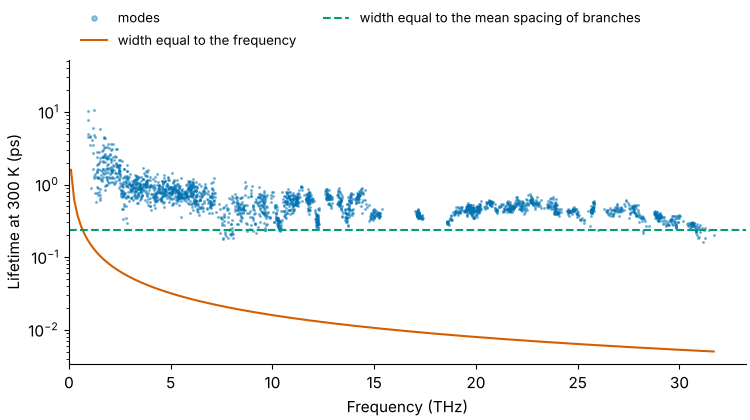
The lifetimes at 300 K of 2,500 modes of S12, picked at random from the mesh's distinct wave vectors. Modes below the dashed line overlap their neighbours, as do some above it where branches crowd. Below the solid line a mode would hardly oscillate, and none of those drawn lies there.

#### The conductivity

Conductivities are in W/(m K). x, y and z are the Cartesian axes in which the conventional cell's unit vectors are a = (−1.000, 0.000, 0.000), b = (−0.129, 0.992, 0.000), c = (−0.319, 0.260, −0.911).

| T (K) | xx | yy | zz | yz | xz | xy | Mean as particles | Mean between branches | Mean in total | Width ÷ frequency, capped at 100%, mean by heat capacity |
| --- | --- | --- | --- | --- | --- | --- | --- | --- | --- | --- |
| 50 | 6.533 | 6.263 | 7.718 | −0.506 | −1.511 | 1.643 | 6.819 | 0.019 | 6.838 | 0.7% |
| 100 | 3.051 | 2.800 | 3.620 | −0.142 | −0.672 | 0.731 | 3.071 | 0.086 | 3.157 | 1.5% |
| 150 | 2.170 | 1.918 | 2.529 | −0.060 | −0.447 | 0.500 | 2.040 | 0.165 | 2.205 | 2.1% |
| 200 | 1.783 | 1.544 | 2.066 | −0.025 | −0.347 | 0.398 | 1.555 | 0.242 | 1.798 | 2.7% |
| 300 | 1.457 | 1.249 | 1.704 | 0.006 | −0.267 | 0.308 | 1.091 | 0.379 | 1.470 | 3.8% |
| 400 | 1.323 | 1.140 | 1.566 | 0.021 | −0.235 | 0.265 | 0.856 | 0.487 | 1.343 | 4.8% |
| 500 | 1.250 | 1.089 | 1.493 | 0.032 | −0.217 | 0.238 | 0.708 | 0.569 | 1.277 | 5.8% |
| 600 | 1.204 | 1.061 | 1.448 | 0.041 | −0.204 | 0.219 | 0.603 | 0.634 | 1.237 | 6.9% |
| 750 | 1.160 | 1.039 | 1.404 | 0.050 | −0.190 | 0.198 | 0.493 | 0.708 | 1.201 | 8.4% |
| 900 | 1.134 | 1.031 | 1.378 | 0.057 | −0.179 | 0.183 | 0.416 | 0.764 | 1.181 | 10.0% |

At 300 K the principal values are 0.988, 1.50 and 1.92, and the terms between branches give 26% of the mean. From 300 to 600 K the mean goes as T to the power −0.25, where particles with a classical heat capacity would give −1. The value at 50 K hangs on few modes, and is the least sure.

With the heat capacity C, the mean conductivity gives the diffusivity κ/C, which sets how fast a change of temperature spreads, and the effusivity √(κC), which sets how much heat a surface takes up.

| T (K) | κ (W/(m K)) | C (MJ/(m³ K)) | Diffusivity (mm²/s) | Effusivity (W √s/(m² K)) |
| --- | --- | --- | --- | --- |
| 100 | 3.16 | 0.933 | 3.38 | 1720 |
| 300 | 1.47 | 2.21 | 0.664 | 1800 |
| 600 | 1.24 | 2.87 | 0.431 | 1880 |

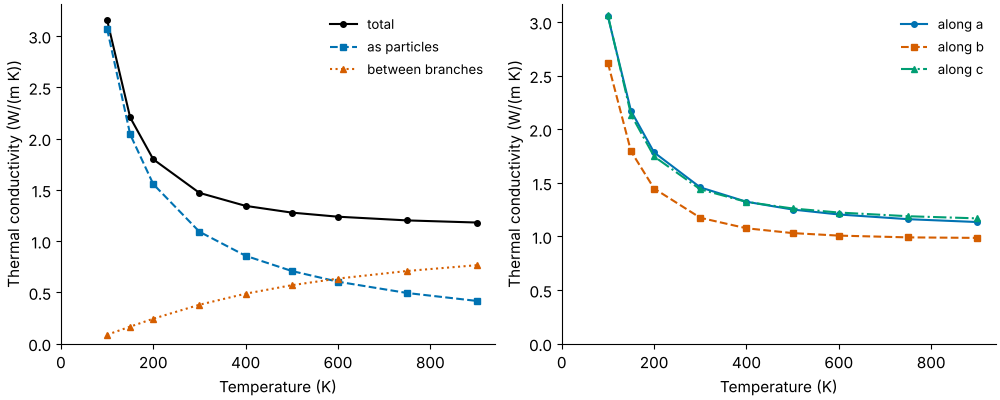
The lattice's thermal conductivity of S12, from the first run (on a mesh, with Lorentzian lines), as the mean over directions with its two parts (left), and in total along the conventional cell's axes (right).

#### Which phonons carry it

| Frequency (THz) | Particle conductivity at 300 K (mW/(m K)) |
| --- | --- |
| 0.00 to 1.60 | 546.3 |
| 1.60 to 3.20 | 240.1 |
| 3.20 to 4.81 | 83.2 |
| 4.81 to 6.41 | 46.0 |
| 6.41 to 8.01 | 27.9 |
| 8.01 to 9.61 | 28.5 |
| 9.61 to 11.22 | 23.3 |
| 11.22 to 12.82 | 7.1 |
| 12.82 to 14.42 | 7.2 |
| 14.42 to 16.02 | 4.2 |
| 16.02 to 17.63 | 1.0 |
| 17.63 to 19.23 | 3.7 |
| 19.23 to 20.83 | 8.5 |
| 20.83 to 22.43 | 15.4 |
| 22.43 to 24.03 | 8.4 |
| 24.03 to 25.64 | 10.9 |
| 25.64 to 27.24 | 13.3 |
| 27.24 to 28.84 | 8.0 |
| 28.84 to 30.44 | 3.8 |
| 30.44 to 32.05 | 3.7 |

| Mean free path up to (nm) | Share of the particle conductivity |
| --- | --- |
| 0.24 | 1.0% |
| 0.48 | 5.7% |
| 0.96 | 17.7% |
| 1.9 | 31.8% |
| 3.9 | 43.4% |
| 7.7 | 52.9% |
| 15 | 64.7% |
| 31 | 75.9% |
| 62 | 91.3% |

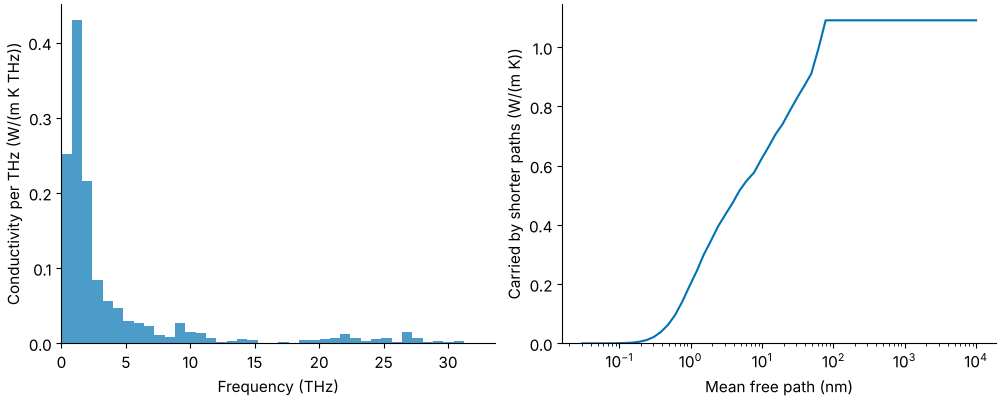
Which phonons of S12 carry the particle part of the conductivity at 300 K, by frequency (left) and accumulated over mean free path (right). Half of it comes from under 1.6 THz, and half from paths shorter than 5.8 nm.

Walls a distance L apart add a rate of about v/L to each mode. This is the mean conductivity with them, taking the terms between branches as unchanged, beside that of an isotopically pure crystal.

| T (K) | Large crystal | L = 10 nm | L = 30 nm | L = 100 nm | L = 1,000 nm | No isotopes |
| --- | --- | --- | --- | --- | --- | --- |
| 100 | 3.16 | 1.02 | 1.54 | 2.16 | 2.95 | 3.18 |
| 300 | 1.47 | 1.01 | 1.18 | 1.33 | 1.45 | 1.47 |
| 600 | 1.24 | 1.06 | 1.14 | 1.20 | 1.23 | 1.24 |

#### Convergence

At 300 K, as means over directions in W/(m K):

| Run | Wave vectors | Range of the constants (Å) | As particles | Between branches | Total |
| --- | --- | --- | --- | --- | --- |
| Main | 490 | 5.07 | 1.091 | 0.379 | 1.470 |
| Coarser mesh | 200 | 5.07 | 1.005 | 0.379 | 1.384 |
| Coarser mesh and shorter range | 200 | 4.16 | 1.142 | 0.370 | 1.511 |

The bar below also uses the test against r²SCAN+rVV10 that was made for the thermal expansion, in which the potential's harmonic forces were 1.00 times DFT's, and its anharmonic ones 0.98 times.

The runs' differences give an error bar on the mean at 300 K. Where the finer mesh gives more, what a mesh misses is taken to go as its spacing. The particle part goes as the harmonic constants to the power 3.5, over the square of the cubic ones, and the coherence roughly as the root of the harmonic ones. Scaling each set to match DFT's forces gives the last two rows.

| Source | Arithmetic | Change (W/(m K)) |
| --- | --- | --- |
| Mesh, carried on to an endless one | (1.470 − 1.384)/(∛(490/200) − 1) | 0.247 |
| Range of the constants | 1.511 − 1.384 | 0.127 |
| The potential against DFT, in the particle part | 1.091 × (0.98²/1.00^3.5 − 1) | −0.043 |
| The potential against DFT, in the coherence | 0.379 × (1/√1.00 − 1) | 0.000 |

The root of the sum of their squares is 0.281 W/(m K).

A finite mesh misses the longest sound waves, and relaxation times treat collisions that keep the crystal momentum as if they resisted the flow. Both tend to make the value too low, and leaving out four-phonon scattering and defects makes it too high.

### The polymorph's values

At 300 K the mean is 1.5 ± 0.3 W/(m K). That bar is the mean's alone, and covers the mesh and the range of the third-order constants, and the potential's difference from DFT. It doesn't cover the harmonic supercell's size, four-phonon scattering, the shift of frequencies with temperature or defects, which may matter more.

At 300 K S12 conducts 1.46, 1.17 and 1.44 W/(m K) along its conventional axes a, b and c. Half of its particle part comes from mean free paths under 5.8 nm, and grains of 30 nm would bring the mean down to 1.18 W/(m K).

With the force constants interpolated between the supercell's own wave vectors, S12 has imaginary modes down to 0.43i THz, which are left out of any sum that meets them. At q = (1/27, −1/27, 1/9) in the conventional cell's reciprocal axes, interpolation gives 0.43i THz, and a supercell that holds that wave vector gives 0.48 THz. So that mode is an artefact of the interpolation. False softness tends to overstate the atoms' thermal motion, and makes other values that hang on the lowest modes less sure. For O in S12 42% of the rms force isn't harmonic at 600 K, so that element's motion is rough from there. No separate long-range electric term is added to the phonons, so the splitting of longitudinal from transverse optical modes is missing at Γ and rough near it. The values are for a perfect crystal, and assume that the phase survives at each temperature.



## Inelastic neutron scattering of polymorph S12

The phonons here are calculated in the learned interatomic potential that was used for the structure search.

A neutron that creates a phonon loses that phonon's energy, so the scattering at each momentum transfer Q maps the spectrum. For one mode of angular frequency ω and eigenvector e, the strength is |Σ b·exp(−Q·U·Q/2)·(Q·e)/√m|²·(n + 1)·ħ/(2ω). Σ runs over the primitive cell's N atoms, b is the natural element's coherent scattering length in pymatgen's table, U the atom's mean square displacement, m its mass and n the mode's occupation. The dynamical matrix is taken at Q with the atoms' positions in its phases, so e already holds the phase factor through which the atoms interfere. S(Q, E) is the sum of the strengths in an energy bin, averaged over the directions of Q, and divided by N and by the bin's width. Modes under 0.1 THz are left out.

### Polymorph S12

The phonons are the learned potential's, from a supercell of 2576 atoms. In each of 40 shells of Q, 0.25 1/Å thick, 100 vectors were drawn at random. The table gives S(Q, E) in thousandths of fm² per meV and atom, averaged over ranges of Q in 1/Å. Empty rows are skipped. Below the optical modes the scattering comes from few of the vectors, and is the least sure. Warming fills the low modes, but its thermal factor also weakens every one-phonon line, so the warm spectrum can lie under the cold one at high energies.

| Energy (meV) | 20 K, Q 0 to 2 | 20 K, Q 2 to 4 | 20 K, Q 4 to 6 | 20 K, Q 6 to 8 | 20 K, Q 8 to 10 | 300 K, Q 2 to 10 |
| --- | --- | --- | --- | --- | --- | --- |
| 0.0 to 2.6 | 0.6 | 3.6 | 29.5 | 42.0 | 77.6 | 251.2 |
| 2.6 to 5.2 | 2.5 | 18.3 | 55.2 | 83.0 | 159.5 | 268.7 |
| 5.2 to 7.8 | 7.2 | 59.4 | 183.7 | 253.3 | 422.6 | 527.3 |
| 7.8 to 10.5 | 5.3 | 32.5 | 111.6 | 161.4 | 246.1 | 259.4 |
| 10.5 to 13.1 | 4.3 | 30.2 | 102.2 | 149.4 | 243.3 | 200.9 |
| 13.1 to 15.7 | 3.2 | 22.6 | 77.1 | 108.0 | 174.9 | 133.0 |
| 15.7 to 18.3 | 2.6 | 18.3 | 57.9 | 87.9 | 136.1 | 92.5 |
| 18.3 to 20.9 | 2.6 | 20.4 | 60.4 | 101.8 | 142.0 | 88.8 |
| 20.9 to 23.5 | 2.4 | 18.7 | 53.6 | 83.1 | 126.5 | 71.1 |
| 23.5 to 26.1 | 2.6 | 18.6 | 54.6 | 84.4 | 134.4 | 68.4 |
| 26.1 to 28.8 | 1.4 | 11.1 | 30.6 | 46.7 | 76.3 | 37.7 |
| 28.8 to 31.4 | 0.9 | 8.5 | 22.8 | 37.6 | 56.4 | 27.5 |
| 31.4 to 34.0 | 1.0 | 7.6 | 20.2 | 33.6 | 56.8 | 23.9 |
| 34.0 to 36.6 | 1.1 | 7.7 | 23.5 | 37.3 | 59.5 | 25.8 |
| 36.6 to 39.2 | 1.4 | 8.8 | 23.4 | 42.0 | 63.9 | 27.5 |
| 39.2 to 41.8 | 1.2 | 7.8 | 24.4 | 39.0 | 58.7 | 24.6 |
| 41.8 to 44.4 | 1.7 | 9.9 | 28.7 | 47.5 | 73.8 | 27.1 |
| 44.4 to 47.1 | 1.9 | 9.0 | 27.5 | 46.5 | 70.8 | 26.9 |
| 47.1 to 49.7 | 1.1 | 6.3 | 19.4 | 29.2 | 48.4 | 18.6 |
| 49.7 to 52.3 | 1.2 | 5.5 | 18.8 | 28.6 | 39.5 | 15.0 |
| 52.3 to 54.9 | 0.9 | 5.7 | 14.8 | 25.5 | 37.9 | 14.3 |
| 54.9 to 57.5 | 1.4 | 7.2 | 21.4 | 35.4 | 55.7 | 20.8 |
| 57.5 to 60.1 | 0.8 | 4.8 | 11.9 | 22.1 | 32.1 | 12.6 |
| 60.1 to 62.7 | 0.7 | 3.6 | 8.9 | 17.5 | 24.3 | 9.8 |
| 62.7 to 65.4 | 0.2 | 1.7 | 3.7 | 6.9 | 11.5 | 4.3 |
| 68.0 to 70.6 | 0.1 | 0.6 | 2.7 | 3.7 | 5.3 | 2.3 |
| 70.6 to 73.2 | 0.9 | 6.7 | 17.9 | 30.6 | 46.9 | 18.9 |
| 75.8 to 78.4 | 0.7 | 5.4 | 11.9 | 23.5 | 31.3 | 13.6 |
| 78.4 to 81.0 | 1.1 | 9.4 | 18.9 | 38.4 | 54.0 | 22.4 |
| 81.0 to 83.7 | 2.9 | 20.7 | 50.7 | 94.1 | 131.3 | 54.6 |
| 83.7 to 86.3 | 0.7 | 4.3 | 10.2 | 19.6 | 28.2 | 11.1 |
| 86.3 to 88.9 | 0.4 | 3.0 | 6.1 | 13.4 | 16.9 | 7.1 |
| 88.9 to 91.5 | 1.1 | 8.1 | 21.4 | 35.1 | 53.6 | 21.1 |
| 91.5 to 94.1 | 0.9 | 7.1 | 16.7 | 31.0 | 45.2 | 17.2 |
| 94.1 to 96.7 | 0.4 | 3.4 | 9.9 | 16.4 | 24.6 | 9.4 |
| 96.7 to 99.3 | 0.5 | 3.1 | 8.2 | 14.1 | 22.4 | 8.2 |
| 99.3 to 102.0 | 0.3 | 1.7 | 3.6 | 7.0 | 9.5 | 3.8 |
| 102.0 to 104.6 | 0.3 | 2.3 | 5.1 | 11.3 | 12.8 | 5.5 |
| 104.6 to 107.2 | 0.6 | 5.7 | 8.2 | 21.6 | 24.5 | 9.7 |
| 107.2 to 109.8 | 0.1 | 0.8 | 1.2 | 2.4 | 3.8 | 1.3 |
| 109.8 to 112.4 | 0.3 | 2.3 | 4.0 | 9.3 | 12.0 | 4.5 |
| 112.4 to 115.0 | 0.4 | 2.0 | 3.8 | 8.6 | 10.4 | 4.1 |
| 115.0 to 117.6 | 0.3 | 1.9 | 3.9 | 8.8 | 12.2 | 4.3 |
| 117.6 to 120.3 | 0.6 | 2.8 | 5.6 | 12.5 | 15.9 | 5.8 |
| 120.3 to 122.9 | 0.4 | 2.3 | 4.2 | 9.8 | 11.8 | 4.6 |
| 122.9 to 125.5 | 0.3 | 1.4 | 2.6 | 6.0 | 8.4 | 2.9 |
| 125.5 to 128.1 | 0.5 | 3.2 | 4.9 | 12.5 | 14.9 | 5.7 |
| 128.1 to 130.7 | 0.1 | 0.7 | 1.3 | 3.4 | 3.0 | 1.4 |
| 130.7 to 133.3 | 0.0 | 0.1 | 0.2 | 0.4 | 0.3 | 0.2 |
| 133.3 to 136.0 | 0.0 | 0.0 | 0.0 | 0.0 | 0.0 | 0.0 |

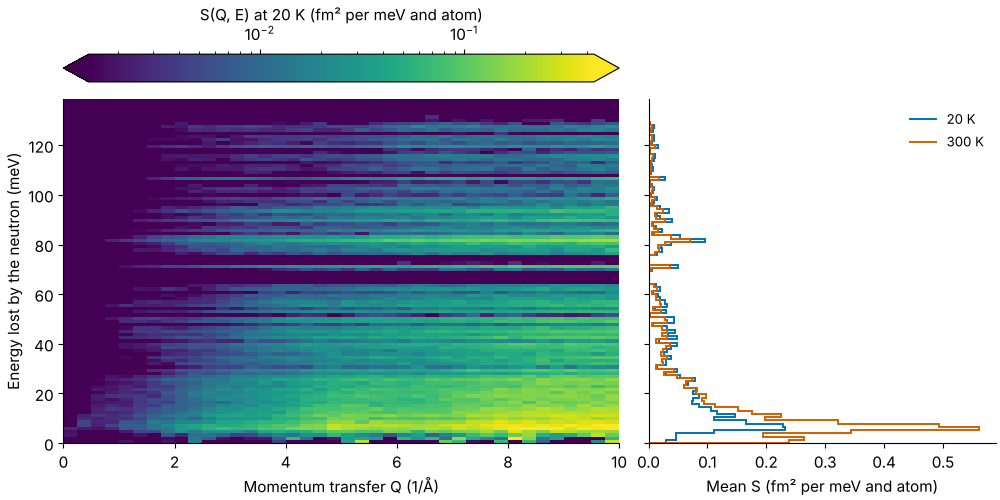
The coherent one-phonon scattering by a powder of S12 at 20 K (left, on a logarithmic scale), and its mean over Q from 2 to 10 1/Å at two temperatures (right). The speckle comes from sampling 100 vectors in each shell of Q.

These are the peaks of the mean spectrum at 20 K. A peak is a bin, 1.31 meV wide, that stands over three combined standard errors above the dip between it and any higher one. The search starts after the first bin that lies wholly above 0.1 THz, and at most the ten highest are listed.

| Energy (meV) | THz | S (fm² per meV and atom) | Standard error of S over ten batches of directions |
| --- | --- | --- | --- |
| 5.9 | 1.42 | 0.2319 | ±0.0050 |
| 11.1 | 2.69 | 0.1462 | ±0.0035 |
| 19.0 | 4.58 | 0.0863 | ±0.0021 |
| 25.5 | 6.16 | 0.0789 | ±0.0015 |
| 29.4 | 7.11 | 0.0480 | ±0.0009 |
| 39.9 | 9.64 | 0.0479 | ±0.0012 |
| 42.5 | 10.27 | 0.0475 | ±0.0012 |
| 45.1 | 10.90 | 0.0455 | ±0.0015 |
| 71.2 | 17.23 | 0.0503 | ±0.0011 |
| 81.7 | 19.76 | 0.0957 | ±0.0009 |

### Limits

As a test, six supercells were drawn from the harmonic phonons' own distribution of displacements, with zero-point motion. This is the rms force that the harmonic constants miss in them, as a share of the whole, at the first of 100, 300 and 600 K where it passes 40%. The test's supercell is smaller than the phonons', and has harmonic constants of its own. A large share need not shift an element's mean frequency much.

| T (K) | All atoms of S12 | Be | O | Ti | Se |
| --- | --- | --- | --- | --- | --- |
| 600 | 40% | 39% | 42% | 26% | 39% |

The bars cover the sampling alone. Incoherent scattering, absorption, scattering by several phonons and the modes' widths are left out, as is which Q and E an instrument can reach. With the force constants interpolated between the supercell's own wave vectors, S12 has imaginary modes down to 0.43i THz, which are left out of any sum that meets them. At q = (1/27, −1/27, 1/9) in the conventional cell's reciprocal axes, interpolation gives 0.43i THz, and a supercell that holds that wave vector gives 0.48 THz. So that mode is an artefact of the interpolation. False softness tends to overstate the atoms' thermal motion, and makes other values that hang on the lowest modes less sure. For O in S12 42% of the rms force isn't harmonic at 600 K, so that element's motion is rough from there. No separate long-range electric term is added to the phonons, so the splitting of longitudinal from transverse optical modes is missing at Γ and rough near it.

## Powder patterns and thermal motion of polymorph S12

DFT here is VASP in r²SCAN+rVV10.

The phonons here are calculated in the learned interatomic potential that was used for the structure search.

A powder pattern is how a laboratory would recognise the phase. The lines' places follow from the cell by Bragg's law, λ = 2d sin θ, and their strengths from the structure factor F = Σ f·exp(−2π² g·U·g)·exp(2πi g·r), summed over the atoms. Here g is the reciprocal vector of length 1/d, r an atom's place, U its tensor of mean square displacements, and f its scattering strength. For X-rays f starts at the atomic number and falls with sin θ/λ, and for neutrons it's a fixed length, which doesn't grow with the atomic number. Both come from standard tables for neutral, natural atoms. The wavelength is set to λ = 1.5406 Å (copper Kα₁) throughout.

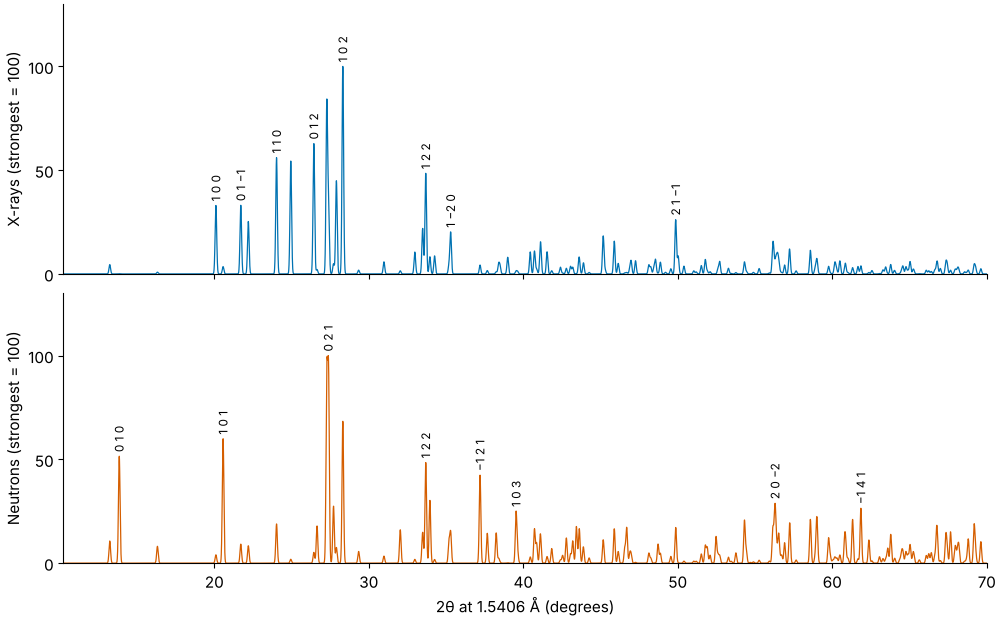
The calculated powder pattern of S12, for X-rays (top) and neutrons (bottom). Lines are given a full width of 0.12°, and some strong peaks are labelled, in the conventional cell of S12, by the reflection that adds the most at their top.

### Polymorph S12

DFT's static cell, in P1, has a = 4.626, b = 6.633 and c = 7.282 Å, with α = 73.0°, β = 71.9° and γ = 82.8°. The thermal strain comes from the learned potential's phonons in twelve strained cells. To first order it is the elastic compliance times Σ E·γ/V, where E is a mode's energy with its zero-point part, γ its Grüneisen tensor and V the volume. At 300 K that gives 0.74%, 1.11% and 0.77% along a, b and c. The cell then has a = 4.660, b = 6.707 and c = 7.337 Å, with α = 72.5°, β = 71.4° and γ = 82.4°, which is 2.0% larger in volume. The fractional coordinates are left as DFT's.

#### Thermal motion

An atom of mass m has U = Σ E·e·e*/(m·ω²), averaged over the mesh's wave vectors and summed over the branches, where E is a mode's energy with its zero-point part and e the atom's part of its eigenvector. These come from the learned potential's harmonic phonons, on a mesh of 14×10×8. A finite mesh misses a little of the longest waves' motion. At 300 K the distinct sites have the following, in Å², with B = 8π²U for the mean.

| Element and Wyckoff letter | x | y | z | Least U | Middle | Greatest | Mean U | B |
| --- | --- | --- | --- | --- | --- | --- | --- | --- |
| Be a | 0.8174 | 0.3994 | 0.2905 | 0.0084 | 0.0094 | 0.0129 | 0.0103 | 0.81 |
| Be a | 0.1932 | 0.6304 | 0.6976 | 0.0083 | 0.0086 | 0.0120 | 0.0096 | 0.76 |
| O a | 0.3346 | 0.0220 | 0.8437 | 0.0066 | 0.0112 | 0.0202 | 0.0127 | 1.00 |
| O a | 0.1118 | 0.3926 | 0.7195 | 0.0077 | 0.0211 | 0.0244 | 0.0178 | 1.40 |
| O a | 0.3203 | 0.5946 | 0.8969 | 0.0067 | 0.0099 | 0.0198 | 0.0121 | 0.96 |
| O a | 0.6155 | 0.4885 | 0.1283 | 0.0067 | 0.0094 | 0.0151 | 0.0104 | 0.82 |
| O a | 0.6267 | 0.2437 | 0.4947 | 0.0074 | 0.0144 | 0.0620 | 0.0279 | 2.21 |
| O a | 0.4164 | 0.7643 | 0.4965 | 0.0069 | 0.0207 | 0.0502 | 0.0259 | 2.05 |
| O a | 0.8916 | 0.7797 | 0.7423 | 0.0069 | 0.0114 | 0.0166 | 0.0116 | 0.92 |
| O a | 0.1243 | 0.2576 | 0.2025 | 0.0078 | 0.0088 | 0.0172 | 0.0113 | 0.89 |
| O a | 0.9510 | 0.5962 | 0.3188 | 0.0090 | 0.0112 | 0.0381 | 0.0194 | 1.53 |
| O a | 0.6668 | 0.9113 | 0.1194 | 0.0083 | 0.0129 | 0.0247 | 0.0153 | 1.21 |
| Ti a | 0.5781 | 0.7919 | 0.9372 | 0.0058 | 0.0067 | 0.0096 | 0.0074 | 0.58 |
| Se a | 0.4405 | 0.3457 | 0.0231 | 0.0071 | 0.0079 | 0.0098 | 0.0082 | 0.65 |
| Se a | 0.7674 | 0.8265 | 0.3440 | 0.0071 | 0.0085 | 0.0111 | 0.0089 | 0.71 |
| Se a | 0.2618 | 0.1860 | 0.6250 | 0.0071 | 0.0083 | 0.0118 | 0.0091 | 0.72 |

| T (K) | Mean U of Be | Mean U of O | Mean U of Ti | Mean U of Se |
| --- | --- | --- | --- | --- |
| 0 | 0.0038 | 0.0042 | 0.0017 | 0.0016 |
| 100 | 0.0052 | 0.0069 | 0.0030 | 0.0033 |
| 200 | 0.0075 | 0.0115 | 0.0051 | 0.0060 |
| 300 | 0.0099 | 0.0164 | 0.0074 | 0.0087 |
| 400 | 0.0126 | 0.0215 | 0.0097 | 0.0116 |
| 600 | 0.0180 | 0.0318 | 0.0143 | 0.0173 |
| 900 | 0.0264 | 0.0473 | 0.0214 | 0.0258 |

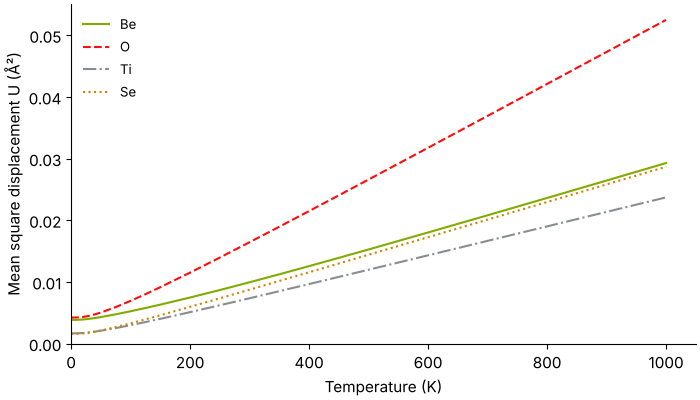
The harmonic mean square displacement along one direction in S12, averaged over directions and over each element's atoms. What remains at 0 K is zero-point motion.

#### The strongest X-ray line, worked through

For 1 0 2, d = 3.1490 Å, so 2θ = 28.32° and sin θ/λ = 0.1588 per Å. Each element's sum is over its atoms in the calculated cell of 16, and holds their phases and thermal factors.

| Element | f (electrons) | Sum, real part | Imaginary part |
| --- | --- | --- | --- |
| Be | 2.38 | −1.623 | 0.066 |
| O | 6.32 | −1.669 | −0.901 |
| Ti | 17.35 | −0.941 | 0.290 |
| Se | 28.77 | −2.902 | 0.281 |

Adding f times each sum gives |F| = 114.5 electrons. The line's strength is |F|² times the number of equivalent reflections, 2, times the Lorentz and polarisation factor (1 + cos²2θ)/(sin²θ·cos θ) = 30.6. Neutrons have the same form without the factor 1 + cos²2θ.

#### Lines

From 2θ = 3.1° to 70°, 169 distinct reflections reach 1% of the strongest for X-rays or for neutrons. These are the 150 strongest. Reflections that overlap are listed apart.

| h k l | d (Å) | 2θ (°) | Equivalents | X-ray F (electrons) | X-ray strength (strongest = 100) | Neutron F (fm) | Neutron strength (strongest = 100) |
| --- | --- | --- | --- | --- | --- | --- | --- |
| 0 0 1 | 6.6848 | 13.23 | 2 | 11.1 | 4.5 | 8.0 | 12.1 |
| 0 1 0 | 6.3901 | 13.85 | 2 | 1.8 | 0.1 | 18.3 | 58.5 |
| 0 1 1 | 5.4277 | 16.32 | 2 | 6.0 | 0.9 | 8.5 | 9.2 |
| 1 0 0 | 4.4135 | 20.10 | 2 | 45.9 | 33.0 | 7.4 | 4.6 |
| 1 0 1 | 4.3148 | 20.57 | 2 | 15.4 | 3.5 | 29.2 | 68.1 |
| 0 1 −1 | 4.0896 | 21.71 | 2 | 49.8 | 33.1 | 12.0 | 10.4 |
| 1 1 1 | 4.0010 | 22.20 | 2 | 44.5 | 25.3 | 11.7 | 9.5 |
| 1 1 0 | 3.7007 | 24.03 | 2 | 72.0 | 56.1 | 19.0 | 21.5 |
| 1 −1 0 | 3.5660 | 24.95 | 2 | 73.8 | 54.4 | 6.2 | 2.1 |
| 0 1 2 | 3.3680 | 26.44 | 2 | 84.4 | 62.8 | 10.9 | 5.9 |
| 0 0 2 | 3.3424 | 26.65 | 2 | 15.7 | 2.1 | 20.5 | 20.3 |
| 1 0 −1 | 3.2665 | 27.28 | 2 | 98.3 | 79.8 | 45.0 | 94.2 |
| 1 −1 1 | 3.2628 | 27.31 | 2 | 14.7 | 1.8 | 12.9 | 7.8 |
| 0 2 1 | 3.2532 | 27.39 | 2 | 62.6 | 32.1 | 46.6 | 100.0 |
| 1 1 2 | 3.2162 | 27.72 | 2 | 24.7 | 4.9 | 26.3 | 31.1 |
| 0 2 0 | 3.1950 | 27.90 | 2 | 75.5 | 44.9 | 13.8 | 8.5 |
| 1 0 2 | 3.1490 | 28.32 | 2 | 114.5 | 100.0 | 42.4 | 77.6 |
| −1 1 1 | 3.0416 | 29.34 | 2 | 16.1 | 1.8 | 12.6 | 6.4 |
| 1 2 1 | 2.8843 | 30.98 | 2 | 30.4 | 5.8 | 10.3 | 3.8 |
| 1 1 −1 | 2.7915 | 32.04 | 2 | 16.1 | 1.5 | 23.1 | 18.3 |
| 0 2 2 | 2.7139 | 32.98 | 2 | 43.8 | 10.5 | 8.0 | 2.1 |
| 0 1 −2 | 2.6740 | 33.48 | 2 | 64.1 | 21.9 | 23.1 | 16.8 |
| 1 2 2 | 2.6585 | 33.69 | 2 | 96.0 | 48.5 | 42.0 | 55.0 |
| 1 2 0 | 2.6382 | 33.95 | 2 | 40.1 | 8.3 | 33.4 | 34.3 |
| 0 2 −1 | 2.6155 | 34.26 | 2 | 41.5 | 8.7 | 8.1 | 2.0 |
| 1 −1 2 | 2.5483 | 35.19 | 2 | 28.8 | 4.0 | 20.0 | 11.6 |
| 1 −2 0 | 2.5407 | 35.30 | 2 | 64.7 | 19.9 | 24.0 | 16.5 |
| −1 2 1 | 2.4151 | 37.20 | 2 | 31.8 | 4.3 | 43.0 | 48.1 |
| 1 1 3 | 2.3861 | 37.67 | 2 | 19.9 | 1.6 | 25.3 | 16.3 |
| 1 0 −2 | 2.3514 | 38.25 | 2 | 16.1 | 1.0 | 25.8 | 16.5 |
| −1 1 2 | 2.3420 | 38.40 | 2 | 34.4 | 4.7 | 10.2 | 2.6 |
| 1 −2 1 | 2.3367 | 38.49 | 2 | 30.2 | 3.6 | 4.1 | 0.4 |
| 2 0 1 | 2.3080 | 38.99 | 2 | 45.6 | 7.9 | 2.9 | 0.2 |
| 1 0 3 | 2.2779 | 39.53 | 2 | 19.5 | 1.4 | 34.4 | 27.6 |
| 2 1 1 | 2.2723 | 39.63 | 2 | 17.9 | 1.2 | 16.1 | 6.0 |
| 0 0 3 | 2.2283 | 40.45 | 2 | 54.9 | 10.6 | 12.3 | 3.4 |
| 0 3 1 | 2.2140 | 40.72 | 2 | 56.4 | 11.0 | 29.0 | 18.6 |
| 2 0 0 | 2.2067 | 40.86 | 2 | 26.1 | 2.3 | 22.2 | 10.8 |
| 1 2 3 | 2.1951 | 41.09 | 2 | 33.8 | 3.9 | 19.3 | 8.1 |
| 2 1 2 | 2.1933 | 41.12 | 2 | 60.3 | 12.3 | 20.3 | 9.0 |
| 1 2 −1 | 2.1723 | 41.54 | 2 | 56.8 | 10.7 | 13.0 | 3.6 |
| 2 0 2 | 2.1574 | 41.84 | 2 | 21.8 | 1.5 | 19.5 | 8.0 |
| 0 3 0 | 2.1300 | 42.40 | 2 | 32.1 | 3.3 | 9.2 | 1.7 |
| 0 2 3 | 2.1232 | 42.54 | 2 | 11.2 | 0.4 | 14.4 | 4.3 |
| 2 1 0 | 2.1118 | 42.79 | 2 | 29.7 | 2.7 | 26.1 | 13.8 |
| 1 3 1 | 2.0992 | 43.05 | 2 | 34.6 | 3.7 | 15.8 | 5.0 |
| 1 1 −2 | 2.0925 | 43.20 | 2 | 32.5 | 3.2 | 24.7 | 12.1 |
| 2 −1 1 | 2.0817 | 43.43 | 2 | 5.8 | 0.1 | 31.8 | 20.0 |
| 0 3 2 | 2.0744 | 43.60 | 2 | 38.3 | 4.4 | 16.6 | 5.4 |
| −1 2 2 | 2.0728 | 43.63 | 2 | 38.1 | 4.3 | 27.1 | 14.4 |
| 1 3 2 | 2.0616 | 43.88 | 2 | 24.5 | 1.8 | 17.9 | 6.2 |
| 2 −1 0 | 2.0608 | 43.90 | 2 | 35.5 | 3.7 | 12.1 | 2.8 |
| 0 2 −2 | 2.0448 | 44.26 | 2 | 15.8 | 0.7 | 12.2 | 2.9 |
| 2 2 1 | 2.0056 | 45.17 | 2 | 81.5 | 18.2 | 26.3 | 12.8 |
| 2 2 2 | 2.0005 | 45.29 | 2 | 26.1 | 1.9 | 0.8 | 0.0 |
| 1 −2 2 | 1.9760 | 45.89 | 2 | 77.3 | 15.8 | 32.4 | 18.8 |
| 1 −1 3 | 1.9657 | 46.14 | 2 | 44.1 | 5.1 | 19.0 | 6.4 |
| 1 3 0 | 1.9488 | 46.57 | 2 | 14.2 | 0.5 | 21.6 | 8.2 |
| 0 1 −3 | 1.9438 | 46.69 | 2 | 16.6 | 0.7 | 33.2 | 19.2 |
| 2 1 3 | 1.9359 | 46.89 | 2 | 31.3 | 2.5 | 17.1 | 5.1 |
| 2 0 −1 | 1.9326 | 46.98 | 2 | 48.4 | 5.9 | 15.8 | 4.3 |
| 2 −1 2 | 1.9216 | 47.26 | 2 | 50.7 | 6.4 | 5.1 | 0.4 |
| 1 −3 0 | 1.8892 | 48.12 | 2 | 42.6 | 4.3 | 18.1 | 5.4 |
| 0 3 −1 | 1.8846 | 48.25 | 2 | 37.4 | 3.3 | 12.8 | 2.7 |
| −1 3 1 | 1.8772 | 48.45 | 2 | 36.3 | 3.1 | 1.5 | 0.0 |
| −2 1 1 | 1.8734 | 48.56 | 2 | 53.6 | 6.7 | 3.3 | 0.2 |
| 2 0 3 | 1.8675 | 48.72 | 2 | 12.1 | 0.3 | 25.3 | 10.4 |
| 1 3 3 | 1.8621 | 48.87 | 2 | 49.7 | 5.7 | 18.2 | 5.3 |
| 2 2 3 | 1.8383 | 49.55 | 2 | 33.6 | 2.5 | 15.3 | 3.7 |
| 1 1 4 | 1.8277 | 49.85 | 2 | 70.3 | 10.8 | 18.7 | 5.4 |
| 2 1 −1 | 1.8272 | 49.87 | 2 | 84.3 | 15.6 | 30.3 | 14.3 |
| −1 1 3 | 1.8219 | 50.02 | 2 | 62.6 | 8.5 | 3.2 | 0.2 |
| 0 3 3 | 1.8092 | 50.40 | 2 | 41.9 | 3.8 | 8.5 | 1.1 |
| 1 2 4 | 1.7724 | 51.52 | 2 | 44.5 | 4.0 | 18.5 | 5.0 |
| 1 −3 1 | 1.7641 | 51.78 | 2 | 58.6 | 6.9 | 25.5 | 9.5 |
| 2 −2 1 | 1.7602 | 51.91 | 2 | 26.7 | 1.4 | 24.1 | 8.5 |
| 1 2 −2 | 1.7544 | 52.09 | 2 | 23.2 | 1.1 | 17.3 | 4.3 |
| 1 0 4 | 1.7424 | 52.47 | 2 | 2.9 | 0.0 | 31.7 | 14.4 |
| 0 1 4 | 1.7386 | 52.60 | 2 | 35.5 | 2.4 | 17.7 | 4.5 |
| −1 3 2 | 1.7351 | 52.71 | 2 | 55.0 | 5.8 | 16.8 | 4.0 |
| −1 2 3 | 1.7181 | 53.28 | 2 | 38.1 | 2.7 | 15.3 | 3.3 |
| 1 3 −1 | 1.7038 | 53.76 | 2 | 19.0 | 0.7 | 20.2 | 5.6 |
| −2 2 1 | 1.6877 | 54.31 | 2 | 56.6 | 5.8 | 41.4 | 23.2 |
| 2 3 1 | 1.6843 | 54.43 | 2 | 8.1 | 0.1 | 19.3 | 5.0 |
| 0 4 1 | 1.6609 | 55.26 | 2 | 38.7 | 2.6 | 11.0 | 1.6 |
| 1 1 −3 | 1.6369 | 56.14 | 2 | 80.6 | 10.9 | 34.9 | 15.6 |
| 1 −2 3 | 1.6355 | 56.20 | 2 | 48.8 | 4.0 | 20.1 | 5.2 |
| 2 3 3 | 1.6352 | 56.21 | 2 | 44.3 | 3.3 | 1.6 | 0.0 |
| 2 0 −2 | 1.6332 | 56.28 | 2 | 36.3 | 2.2 | 44.6 | 25.4 |
| 2 −2 2 | 1.6314 | 56.35 | 2 | 63.1 | 6.6 | 32.1 | 13.2 |
| 0 2 −3 | 1.6289 | 56.45 | 2 | 69.6 | 8.0 | 20.1 | 5.2 |
| 0 4 2 | 1.6266 | 56.53 | 2 | 51.7 | 4.4 | 33.1 | 13.9 |
| −2 1 2 | 1.6240 | 56.63 | 2 | 21.2 | 0.7 | 12.7 | 2.0 |
| 2 2 −1 | 1.6215 | 56.72 | 2 | 18.7 | 0.6 | 17.9 | 4.1 |
| 1 4 1 | 1.6166 | 56.91 | 2 | 51.6 | 4.3 | 29.8 | 11.2 |
| 1 3 4 | 1.6090 | 57.21 | 2 | 50.1 | 4.0 | 10.1 | 1.3 |
| 2 2 4 | 1.6081 | 57.24 | 2 | 73.4 | 8.6 | 41.0 | 20.9 |
| 2 0 4 | 1.5745 | 58.58 | 2 | 86.6 | 11.4 | 44.6 | 23.9 |
| 1 −3 2 | 1.5671 | 58.89 | 2 | 40.0 | 2.4 | 16.2 | 3.1 |
| 1 −1 4 | 1.5649 | 58.98 | 2 | 50.9 | 3.9 | 33.6 | 13.4 |
| 2 3 0 | 1.5638 | 59.02 | 2 | 52.3 | 4.1 | 34.6 | 14.2 |
| 1 4 3 | 1.5463 | 59.76 | 2 | 50.0 | 3.6 | 34.0 | 13.5 |
| 2 1 −2 | 1.5438 | 59.86 | 2 | 17.7 | 0.5 | 18.2 | 3.8 |
| 0 3 4 | 1.5369 | 60.16 | 2 | 58.9 | 5.0 | 16.5 | 3.1 |
| 3 0 1 | 1.5350 | 60.24 | 2 | 41.7 | 2.5 | 8.5 | 0.8 |
| −1 3 3 | 1.5334 | 60.31 | 2 | 22.8 | 0.7 | 14.4 | 2.4 |
| 3 1 1 | 1.5293 | 60.49 | 2 | 66.9 | 6.3 | 19.8 | 4.5 |
| 3 0 2 | 1.5223 | 60.80 | 2 | 25.2 | 0.9 | 31.8 | 11.5 |
| 1 4 0 | 1.5216 | 60.83 | 2 | 40.7 | 2.3 | 7.7 | 0.7 |
| −2 2 2 | 1.5208 | 60.86 | 2 | 42.9 | 2.6 | 27.8 | 8.8 |
| 0 1 −4 | 1.5175 | 61.01 | 2 | 22.7 | 0.7 | 15.5 | 2.7 |
| 0 4 3 | 1.5107 | 61.31 | 2 | 47.1 | 3.0 | 46.2 | 23.9 |
| 2 −3 0 | 1.5031 | 61.66 | 2 | 51.5 | 3.6 | 14.5 | 2.4 |
| −1 4 1 | 1.4989 | 61.85 | 2 | 53.9 | 3.9 | 52.0 | 30.0 |
| 2 3 4 | 1.4877 | 62.37 | 2 | 23.0 | 0.7 | 34.0 | 12.7 |
| 3 1 3 | 1.4733 | 63.05 | 2 | 10.5 | 0.1 | 14.4 | 2.2 |
| 2 −3 1 | 1.4684 | 63.28 | 2 | 39.1 | 2.0 | 15.2 | 2.5 |
| −2 3 1 | 1.4645 | 63.47 | 2 | 35.8 | 1.6 | 15.0 | 2.4 |
| 1 1 5 | 1.4620 | 63.59 | 2 | 12.9 | 0.2 | 27.6 | 8.1 |
| 1 3 −2 | 1.4581 | 63.78 | 2 | 49.4 | 3.1 | 37.7 | 15.0 |
| 1 2 5 | 1.4527 | 64.05 | 2 | 20.8 | 0.5 | 13.6 | 1.9 |
| 3 1 0 | 1.4462 | 64.37 | 2 | 13.9 | 0.2 | 13.6 | 1.9 |
| 3 2 1 | 1.4439 | 64.48 | 2 | 35.0 | 1.5 | 23.4 | 5.7 |
| 2 4 2 | 1.4421 | 64.57 | 2 | 53.0 | 3.4 | 22.9 | 5.5 |
| 3 0 3 | 1.4383 | 64.77 | 2 | 52.9 | 3.4 | 24.0 | 6.0 |
| 2 −1 4 | 1.4357 | 64.90 | 2 | 36.3 | 1.6 | 20.9 | 4.5 |
| 3 2 3 | 1.4330 | 65.03 | 2 | 70.3 | 6.0 | 31.3 | 10.1 |
| 1 0 −4 | 1.4294 | 65.22 | 2 | 20.2 | 0.5 | 18.5 | 3.5 |
| 3 −1 2 | 1.4281 | 65.28 | 2 | 31.4 | 1.2 | 18.0 | 3.3 |
| 2 4 3 | 1.4128 | 66.08 | 2 | 39.3 | 1.8 | 20.4 | 4.2 |
| 1 4 4 | 1.4097 | 66.24 | 2 | 36.3 | 1.5 | 22.6 | 5.1 |
| 2 4 1 | 1.4066 | 66.41 | 2 | 32.3 | 1.2 | 23.9 | 5.7 |
| 1 −4 1 | 1.4024 | 66.64 | 2 | 40.9 | 1.9 | 19.5 | 3.8 |
| 2 3 −1 | 1.4002 | 66.75 | 2 | 51.7 | 3.1 | 40.3 | 16.1 |
| 1 0 5 | 1.3992 | 66.81 | 2 | 59.4 | 4.0 | 25.8 | 6.6 |
| 2 2 −2 | 1.3958 | 66.99 | 2 | 48.3 | 2.6 | 11.9 | 1.4 |
| −2 1 3 | 1.3893 | 67.35 | 2 | 68.7 | 5.3 | 38.4 | 14.4 |
| 0 1 5 | 1.3877 | 67.44 | 2 | 61.1 | 4.2 | 25.6 | 6.4 |
| 2 2 5 | 1.3838 | 67.65 | 2 | 40.4 | 1.8 | 41.9 | 17.2 |
| 1 4 −1 | 1.3788 | 67.93 | 2 | 32.1 | 1.1 | 22.8 | 5.1 |
| 2 0 −3 | 1.3778 | 67.98 | 2 | 37.7 | 1.6 | 24.8 | 6.0 |
| 0 2 5 | 1.3760 | 68.09 | 2 | 35.1 | 1.3 | 20.5 | 4.1 |
| 1 3 5 | 1.3750 | 68.14 | 2 | 41.8 | 1.9 | 21.9 | 4.7 |
| 2 −3 2 | 1.3741 | 68.20 | 2 | 33.1 | 1.2 | 27.4 | 7.2 |
| 1 −2 4 | 1.3655 | 68.68 | 2 | 22.8 | 0.6 | 13.9 | 1.8 |
| 1 −3 3 | 1.3635 | 68.80 | 2 | 38.7 | 1.6 | 33.4 | 10.6 |
| 0 3 −3 | 1.3632 | 68.81 | 2 | 14.9 | 0.2 | 16.7 | 2.7 |
| 3 2 0 | 1.3569 | 69.18 | 2 | 61.4 | 4.0 | 45.2 | 19.3 |
| 3 0 −1 | 1.3553 | 69.27 | 2 | 34.9 | 1.3 | 24.0 | 5.5 |
| 3 3 2 | 1.3495 | 69.61 | 2 | 49.1 | 2.5 | 35.4 | 11.7 |

### Limits

As a test, six supercells were drawn from the harmonic phonons' own distribution of displacements, with zero-point motion. This is the rms force that the harmonic constants miss in them, as a share of the whole, at the first of 100, 300 and 600 K where it passes 40%. The test's supercell is smaller than the phonons', and has harmonic constants of its own. A large share need not shift an element's mean frequency much.

| T (K) | All atoms of S12 | Be | O | Ti | Se |
| --- | --- | --- | --- | --- | --- |
| 600 | 40% | 39% | 42% | 26% | 39% |

Texture, absorption, anomalous scattering and diffuse scattering are left out. With the force constants interpolated between the supercell's own wave vectors, S12 has imaginary modes down to 0.43i THz, which are left out of any sum that meets them. At q = (1/27, −1/27, 1/9) in the conventional cell's reciprocal axes, interpolation gives 0.43i THz, and a supercell that holds that wave vector gives 0.48 THz. So that mode is an artefact of the interpolation. False softness tends to overstate the atoms' thermal motion, and makes other values that hang on the lowest modes less sure. For O in S12 42% of the rms force isn't harmonic at 600 K, so that element's motion is rough from there. No separate long-range electric term is added to the phonons, so the splitting of longitudinal from transverse optical modes is missing at Γ and rough near it.

## Local structure and the atoms' vibrations of polymorph S12

The phonons here are calculated in the learned interatomic potential that was used for the structure search.

Total scattering and X-ray absorption fine structure see distances between atoms, blurred by vibration. Neighbours tend to move together, so the blur is less than their separate motions would give. For two atoms joined by the unit vector d, the mean square relative displacement is σ² = d·U₁·d + d·U₂·d − 2⟨(d·u₁)(d·u₂)⟩, where U is an atom's own mean square displacement and the last term is summed over all the phonons with their phases.

### Polymorph S12

The phonons are the learned potential's, from a supercell of 2576 atoms and a mesh of 14×10×8 wave vectors. Distances are those of its static structure, with no thermal expansion.

#### Near contacts

Each row is a set of contacts that symmetry makes equal, in the first shell of its two elements. Two elements are listed if their shortest distance is within 1.25 times the larger of their nearest-neighbour distances. A shell ends at the widest gap in their distances that begins within 1.35 times the shortest. σ² is in Å². The last column is the share of the two atoms' separate motion at 300 K that their moving together removes.

| Pair | Length (Å) | In the primitive cell | σ² at 20 K | σ² at 100 K | σ² at 200 K | σ² at 300 K | σ² at 450 K | σ² at 600 K | Correlation |
| --- | --- | --- | --- | --- | --- | --- | --- | --- | --- |
| Be–O | 1.582 | 1 | 0.0036 | 0.0036 | 0.0038 | 0.0040 | 0.0046 | 0.0054 | 77% |
| Be–O | 1.598 | 1 | 0.0038 | 0.0038 | 0.0039 | 0.0041 | 0.0048 | 0.0056 | 84% |
| Be–O | 1.598 | 1 | 0.0037 | 0.0038 | 0.0039 | 0.0041 | 0.0047 | 0.0056 | 77% |
| Be–O | 1.606 | 1 | 0.0039 | 0.0039 | 0.0040 | 0.0043 | 0.0050 | 0.0059 | 80% |
| Be–O | 1.628 | 1 | 0.0041 | 0.0042 | 0.0043 | 0.0047 | 0.0055 | 0.0065 | 71% |
| Be–O | 1.654 | 1 | 0.0043 | 0.0044 | 0.0045 | 0.0050 | 0.0059 | 0.0071 | 72% |
| Be–O | 1.664 | 1 | 0.0044 | 0.0045 | 0.0047 | 0.0052 | 0.0062 | 0.0075 | 70% |
| Be–O | 1.665 | 1 | 0.0044 | 0.0044 | 0.0047 | 0.0051 | 0.0061 | 0.0074 | 68% |
| Ti–O | 1.684 | 1 | 0.0015 | 0.0015 | 0.0016 | 0.0016 | 0.0018 | 0.0020 | 89% |
| Ti–O | 1.877 | 1 | 0.0022 | 0.0023 | 0.0024 | 0.0027 | 0.0033 | 0.0040 | 80% |
| Ti–O | 1.901 | 1 | 0.0024 | 0.0025 | 0.0026 | 0.0030 | 0.0037 | 0.0046 | 85% |
| Ti–O | 2.017 | 1 | 0.0027 | 0.0027 | 0.0030 | 0.0036 | 0.0046 | 0.0057 | 82% |
| Ti–O | 2.106 | 1 | 0.0032 | 0.0034 | 0.0040 | 0.0050 | 0.0066 | 0.0084 | 63% |
| Se–O | 1.648 | 1 | 0.0015 | 0.0015 | 0.0015 | 0.0015 | 0.0017 | 0.0020 | 90% |
| Se–O | 1.667 | 1 | 0.0015 | 0.0015 | 0.0015 | 0.0016 | 0.0018 | 0.0021 | 92% |
| Se–O | 1.668 | 1 | 0.0015 | 0.0015 | 0.0015 | 0.0016 | 0.0018 | 0.0021 | 91% |
| Se–O | 1.674 | 1 | 0.0015 | 0.0015 | 0.0016 | 0.0016 | 0.0019 | 0.0022 | 93% |
| Se–O | 1.675 | 1 | 0.0015 | 0.0016 | 0.0016 | 0.0017 | 0.0019 | 0.0022 | 90% |
| Se–O | 1.731 | 1 | 0.0018 | 0.0018 | 0.0019 | 0.0020 | 0.0024 | 0.0029 | 89% |
| Se–O | 1.733 | 1 | 0.0018 | 0.0019 | 0.0019 | 0.0021 | 0.0025 | 0.0030 | 86% |
| Se–O | 1.738 | 1 | 0.0018 | 0.0018 | 0.0018 | 0.0020 | 0.0023 | 0.0028 | 89% |
| Se–O | 1.754 | 1 | 0.0019 | 0.0019 | 0.0020 | 0.0022 | 0.0026 | 0.0031 | 89% |

Where a shell is narrow, a measurement sees its thermal σ² and the static variance of its lengths added together. By kind, and split at any gap of over 0.2 Å, these are:

| Pair | Contacts in the primitive cell | Mean length (Å) | Static variance (Å²) | Thermal σ² at 20 K (Å²) | At 300 K | Range of lengths (Å) | Range of σ² at 300 K |
| --- | --- | --- | --- | --- | --- | --- | --- |
| Be–O | 8 | 1.624 | 0.0010 | 0.0040 | 0.0046 | 1.582 to 1.665 | 0.0040 to 0.0052 |
| Ti–O | 5 | 1.917 | 0.0204 | 0.0024 | 0.0032 | 1.684 to 2.106 | 0.0016 to 0.0050 |
| Se–O | 9 | 1.699 | 0.0014 | 0.0016 | 0.0018 | 1.648 to 1.754 | 0.0015 to 0.0022 |

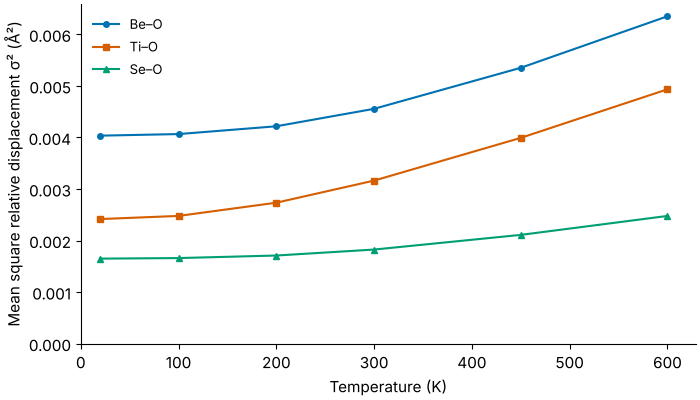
The mean σ² of each kind of near contact in S12. A stiff bond has a small value that rises slowly.

#### Pair distribution

Every pair within 13.5 Å adds a Gaussian of variance σ² at its distance. With ρᵢⱼ(r) the pairs of two elements per Å and per atom, each counted from both of its atoms, ρ the atoms per Å³ and w an element's weight, G(r) = Σ wᵢ·wⱼ·ρᵢⱼ(r)/(⟨w⟩²·r) − 4πr·ρ. Here ρ = 1/12.776. For X-rays w is taken as the atomic number, and for neutrons it is the natural element's scattering length in pymatgen's table. That length is negative for Ti, whose pairs with the other elements give negative peaks. At 300 K, in 1/Å²:

| r (Å) | X-rays | neutrons |
| --- | --- | --- |
| 1.20 | −1.18 | −1.18 |
| 1.30 | −1.28 | −1.28 |
| 1.40 | −1.37 | −1.34 |
| 1.50 | −1.31 | −0.32 |
| 1.60 | 0.76 | 4.05 |
| 1.70 | 6.05 | 6.09 |
| 1.80 | 0.12 | −0.31 |
| 1.90 | −0.85 | −2.44 |
| 2.00 | −1.33 | −2.33 |
| 2.10 | −1.57 | −2.35 |
| 2.20 | −2.03 | −2.24 |
| 2.30 | −2.19 | −2.08 |
| 2.40 | −2.12 | −1.72 |
| 2.50 | −1.76 | −0.62 |
| 2.60 | −1.27 | 0.81 |
| 2.70 | −1.30 | 0.68 |
| 2.80 | −1.44 | −0.13 |
| 2.90 | −0.18 | −0.08 |
| 3.00 | −0.07 | 0.58 |
| 3.10 | −0.51 | 0.77 |
| 3.20 | −0.59 | 0.38 |
| 3.30 | −0.33 | −0.09 |
| 3.40 | 1.08 | −0.73 |
| 3.50 | −0.13 | −0.46 |
| 3.60 | −0.13 | 0.18 |
| 3.70 | 1.11 | 0.72 |
| 3.80 | 1.73 | 0.88 |
| 3.90 | 1.93 | 0.76 |
| 4.00 | 2.18 | 0.69 |
| 4.10 | 1.95 | 0.56 |
| 4.20 | 1.27 | 0.27 |
| 4.30 | 0.30 | −0.12 |
| 4.40 | −0.36 | −0.42 |
| 4.50 | −0.20 | −0.31 |
| 4.60 | 1.09 | 0.30 |
| 4.70 | 2.08 | 0.67 |
| 4.80 | 1.16 | 0.41 |
| 4.90 | −0.11 | 0.07 |
| 5.00 | −0.51 | −0.02 |
| 5.10 | −1.09 | −0.19 |
| 5.20 | −1.48 | −0.42 |
| 5.30 | −0.91 | −0.43 |
| 5.40 | −0.47 | −0.14 |
| 5.50 | −0.53 | 0.09 |
| 5.60 | −0.49 | −0.06 |
| 5.70 | −0.42 | −0.50 |
| 5.80 | −0.58 | −0.92 |
| 5.90 | −1.25 | −1.09 |
| 6.00 | −1.11 | −1.00 |
| 6.10 | −0.62 | −0.81 |
| 6.20 | −0.87 | −0.68 |
| 6.30 | −1.17 | −0.56 |
| 6.40 | −0.93 | −0.29 |
| 6.50 | 0.11 | 0.25 |
| 6.60 | 1.18 | 0.86 |
| 6.70 | 1.26 | 1.04 |
| 6.80 | 0.80 | 0.81 |
| 6.90 | 0.34 | 0.49 |
| 7.00 | −0.23 | 0.37 |
| 7.10 | −0.44 | 0.46 |
| 7.20 | 0.70 | 0.83 |
| 7.30 | 2.17 | 1.10 |
| 7.40 | 1.55 | 0.56 |
| 7.50 | −0.08 | −0.10 |
| 7.60 | −0.78 | −0.21 |
| 7.70 | −0.84 | −0.21 |
| 7.80 | −0.30 | −0.19 |
| 7.90 | 0.41 | −0.01 |
| 8.00 | 0.44 | 0.08 |

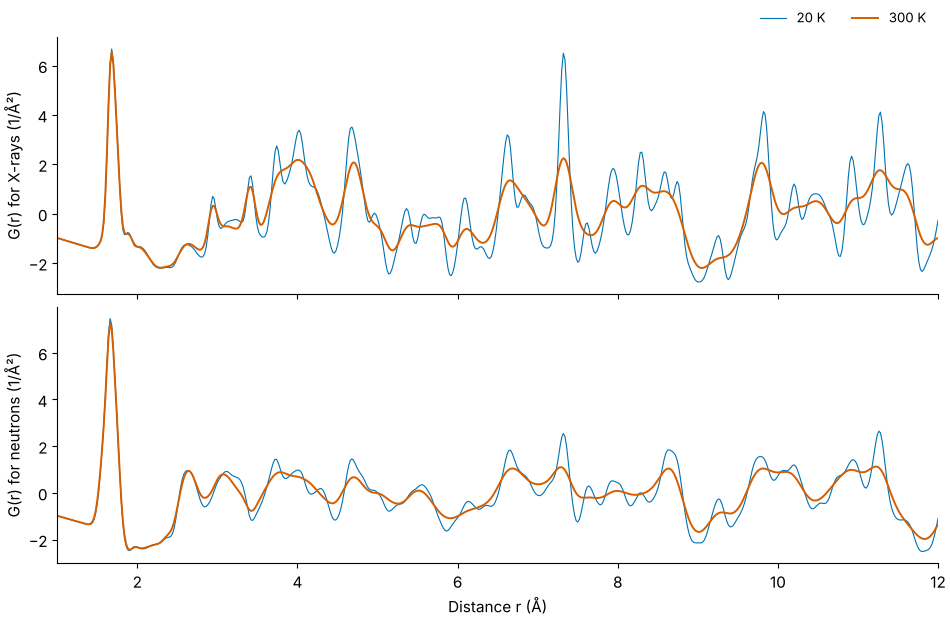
The reduced pair distribution function of S12 at 20 and 300 K, weighted for X-rays and for neutrons. The peaks' widths come from harmonic vibration alone, with no instrument's blur.

#### Kinetic energies and isotopes

An atom's kinetic energy K is half of its share of every mode's energy, and its mean force constant is its mass times its mean square angular frequency. K exceeds the classical 3kT/2 by an amount that, when hot, goes as the force constant over the mass, so among one element's sites the stiffest draws the heavy isotopes most. Modes too soft to count elsewhere are given their classical energy here. For a nominal isotope one unit heavier than the element's mean mass m, whether or not it has one, ln β = (K/kT − 3/2)/(m + 1), to first order in the mass. For the first site below at 300 K that is (67.310/25.852 − 1.5)/(9.01 + 1) = 110.23×10⁻³. Between two phases at equilibrium the difference of their 1000 ln β is the vibrational part of the fractionation, per thousand. In the heaviest elements the nucleus's size matters more.

| Element | Atoms | Nearest neighbour (Å) | K at 20 K (meV) | K at 300 K | K at 600 K | Force constant (N/m) | 1000 ln β at 300 K | At 600 K |
| --- | --- | --- | --- | --- | --- | --- | --- | --- |
| Be | 1 | 1.598 | 60.340 | 67.310 | 93.729 | 243 | 110.23 | 31.24 |
| Be | 1 | 1.582 | 59.790 | 66.845 | 93.446 | 239 | 108.44 | 30.69 |
| O | 1 | 1.733 | 40.785 | 55.107 | 86.725 | 244 | 37.16 | 10.43 |
| O | 1 | 1.606 | 41.933 | 56.975 | 88.047 | 283 | 41.41 | 11.94 |
| O | 1 | 1.664 | 48.372 | 59.772 | 89.349 | 313 | 47.77 | 13.42 |
| O | 1 | 1.665 | 45.236 | 57.405 | 87.938 | 275 | 42.39 | 11.81 |
| O | 1 | 1.598 | 41.602 | 57.221 | 88.223 | 288 | 41.97 | 12.14 |
| O | 1 | 1.582 | 40.707 | 57.223 | 88.373 | 294 | 41.97 | 12.31 |
| O | 1 | 1.628 | 43.069 | 57.510 | 88.474 | 296 | 42.63 | 12.42 |
| O | 1 | 1.648 | 44.816 | 58.220 | 88.712 | 300 | 44.24 | 12.69 |
| O | 1 | 1.598 | 44.670 | 58.347 | 88.793 | 302 | 44.53 | 12.78 |
| O | 1 | 1.731 | 39.912 | 54.583 | 86.402 | 235 | 35.96 | 10.07 |
| Ti | 1 | 1.684 | 34.331 | 51.004 | 84.330 | 537 | 9.68 | 2.68 |
| Se | 1 | 1.648 | 24.438 | 46.643 | 81.925 | 571 | 3.80 | 1.06 |
| Se | 1 | 1.667 | 25.205 | 47.179 | 82.247 | 615 | 4.06 | 1.13 |
| Se | 1 | 1.674 | 24.719 | 46.893 | 82.067 | 590 | 3.93 | 1.09 |

### Limits

As a test, six supercells were drawn from the harmonic phonons' own distribution of displacements, with zero-point motion. This is the rms force that the harmonic constants miss in them, as a share of the whole, at the first of 100, 300 and 600 K where it passes 40%. The test's supercell is smaller than the phonons', and has harmonic constants of its own. A large share need not shift an element's mean frequency much.

| T (K) | All atoms of S12 | Be | O | Ti | Se |
| --- | --- | --- | --- | --- | --- |
| 600 | 40% | 39% | 42% | 26% | 39% |

The motion is harmonic, so the peaks are symmetric. These values have no error bar of their own. With the force constants interpolated between the supercell's own wave vectors, S12 has imaginary modes down to 0.43i THz, which are left out of any sum that meets them. At q = (1/27, −1/27, 1/9) in the conventional cell's reciprocal axes, interpolation gives 0.43i THz, and a supercell that holds that wave vector gives 0.48 THz. So that mode is an artefact of the interpolation. False softness tends to overstate the atoms' thermal motion, and makes other values that hang on the lowest modes less sure. For O in S12 42% of the rms force isn't harmonic at 600 K, so that element's motion is rough from there. No separate long-range electric term is added to the phonons, so the splitting of longitudinal from transverse optical modes is missing at Γ and rough near it.

## Optical properties of TiBe2Se3O10 in polymorph S12

It is one ordered structure, in space group P1.

#### Set-up

The cell has 16 atoms, and these vectors in Å, which fix the axes x, y and z and all fractional coordinates: a₁ = (4.6255, 0.0114, -0.0216); a₂ = (-0.8418, 6.5796, 0.0266); a₃ = (-2.3253, -1.8852, 6.6716). The ground state is that of r²SCAN+rVV10 in VASP, at 600 eV on a 6×4×4 mesh, with 94 valence electrons.

(This output is printed above, under “Charges and bonding of TiBe2Se3O10 in polymorph S12”.)

Its density was then held while many empty bands were found on other meshes. ε₂ is the sum of the squared dipoles of all the vertical transitions at each energy, integrated by tetrahedra, and ε₁ follows from it by the Kramers–Kronig relation. This treats electrons and holes as independent, so it has no excitons, no local fields and no transitions that need a phonon. These are the optical run's main settings.

```
ENCUT = 600
NBANDS = 120
ISMEAR = -5
SIGMA = 0.03
METAGGA = R2SCAN
LUSE_VDW = True
BPARAM = 11.95
CPARAM = 0.0093
ICHARG = 11
LOPTICS = True
OMEGAMAX = 120
NEDOS = 12001
CSHIFT = 1e-06
```

#### Convergence

On the 5×4×3 mesh VASP's real part begins with the static tensor:

```
  frequency dependent      REAL DIELECTRIC FUNCTION (independent particle, no local field effects) density-density
     E(ev)        X           Y           Z          XY          YZ          ZX
    0.000000    3.710258    3.787285    3.897832    0.197190    0.052800   -0.090323
```

On the 7×5×4 mesh VASP's real part begins with the static tensor:

```
  frequency dependent      REAL DIELECTRIC FUNCTION (independent particle, no local field effects) density-density
     E(ev)        X           Y           Z          XY          YZ          ZX
    0.000000    3.711131    3.787818    3.898846    0.196461    0.052231   -0.090268
```

| Mesh | Distinct points | Bands | Complete to (eV) | Least direct gap (eV) | ε₁(0) along x | Along y | Along z | Mean |
| --- | --- | --- | --- | --- | --- | --- | --- | --- |
| 5×4×3 | 31 | 120 | 27.49 | 3.836 | 3.710 | 3.787 | 3.898 | 3.798 |
| 7×5×4 | 71 | 120 | 27.6 | 3.857 | 3.711 | 3.788 | 3.899 | 3.799 |

A run is complete up to its top band's lowest level, measured from the valence top. VASP rounds the number of bands up to suit its processors, so two meshes can have unlike numbers. The finer mesh is the one used from here on. As a check, the static limit was also summed directly from the dipoles at the mesh's points, as ε = 1 + (8π e²/V) Σ w r²/ΔE, where r² is the squared dipole as a mean over x, y and z, with e² = 14.400 eV Å, V = 202.97 Å³ and w each point's weight with its spins. That gives 3.800, against 3.799 from VASP. Up to 25 eV, where both runs are complete, this sum is 3.728 on the coarser mesh and 3.728 on the finer. The table shows how this sum and the oscillator strengths build up with the transitions' energy.

| Up to (eV) | ε₁(0) so far | Electrons' worth of strength |
| --- | --- | --- |
| 4 | 1.011 | 0.02 |
| 5 | 1.236 | 0.73 |
| 6 | 1.581 | 2.29 |
| 7 | 1.999 | 4.89 |
| 8 | 2.329 | 7.60 |
| 9 | 2.563 | 10.08 |
| 10 | 2.732 | 12.31 |
| 11 | 2.867 | 14.48 |
| 12 | 2.983 | 16.74 |
| 14 | 3.215 | 22.52 |
| 16 | 3.380 | 27.92 |
| 18 | 3.509 | 33.40 |
| 20 | 3.605 | 38.48 |
| 22 | 3.668 | 42.58 |
| 24 | 3.712 | 45.96 |
| 26 | 3.741 | 48.64 |
| 28 | 3.762 | 50.90 |
| 30 | 3.774 | 52.33 |
| all | 3.800 | 57.58 |

A complete set of bands would give about the cell's 94 electrons, so 36 are missing, all in transitions above 27.6 eV. One electron's strength at the energy ΔE adds (4π e² ħ²/mV)/ΔE² = 6.79 eV²/ΔE² to the static permittivity. So the permittivity here is too low, by at most 36 × 6.79/27.6² = 0.32, and by less as far as those transitions lie higher.

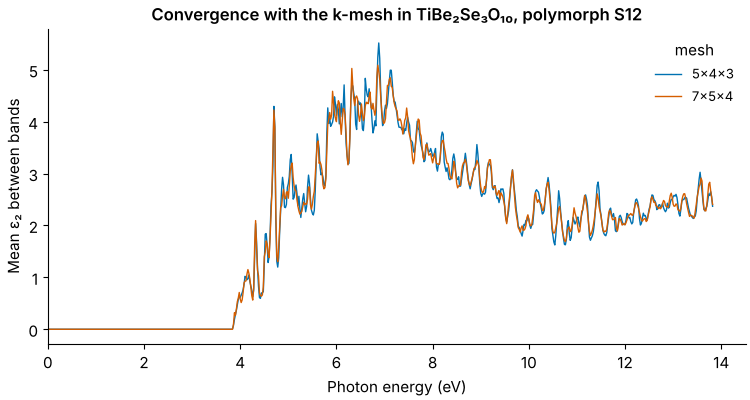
The mean ε₂ of transitions between bands on each k-mesh, as calculated, with no shift and no further smoothing.

#### The gap

The band edges were sought on the finer mesh and in a further run at the held density, at Γ and at the band edges' own points. These are VASP's levels in eV round the gap, where the edges and the least direct gap lie.

```
 k-point     2 :       0.5000   -0.5000    0.0000
  band No.  band energies     occupation
     46       1.3360      2.00000
     47       1.7490      2.00000
     48       5.5771      0.00000
     49       6.0284      0.00000
 k-point     3 :       0.0000   -0.5000    0.0000
  band No.  band energies     occupation
     46       1.4579      2.00000
     47       1.6045      2.00000
     48       5.4759      0.00000
     49       5.9459      0.00000
```

So r²SCAN+rVV10 has the valence top at (0.5, -0.5, 0) and the conduction bottom at (0, -0.5, 0), and its gap is 5.4759 − 1.7490 = 3.727 eV. The least direct gap is 3.828 eV, at (0.5, -0.5, 0).

A semilocal functional tends to make gaps too narrow, so the levels were calculated again in the hybrid HSE06. A gap needs fewer k-points than a spectrum does. It was run at 500 eV on a 3×2×2 mesh, with the band edges' own points added at no weight where the mesh lacks them. r²SCAN was run first with the same settings and no rVV10, to give the starting orbitals and a gap to compare with.

```
 k-point     9 :       0.5000   -0.5000    0.0000
  band No.  band energies     occupation
     46       1.3457      2.00000
     47       1.7571      2.00000
     48       5.5884      0.00000
     49       6.0408      0.00000
 k-point     3 :       0.0000    0.5000    0.0000
  band No.  band energies     occupation
     46       1.4675      2.00000
     47       1.6128      2.00000
     48       5.4903      0.00000
     49       5.9612      0.00000
```

Its gap is 5.4903 − 1.7571 = 3.733 eV, and its least direct gap among these few points 3.831 eV. The hybrid then took these settings and cycles.

```
ENCUT = 500
NBANDS = 64
GGA = PE
LHFCALC = True
HFSCREEN = 0.20787
PRECFOCK = Fast
```

```
       N       E                     dE             d eps       ncg     rms          rms(c)
DAV:   1    -0.130027530538E+03   -0.13003E+03   -0.15390E+00  1728   0.149E+01    0.113E+00
DAV:   2    -0.130015241695E+03    0.12289E-01   -0.11262E-01  1904   0.307E+00    0.713E-01
DAV:   3    -0.130007962047E+03    0.72796E-02   -0.23679E-02  1888   0.212E+00    0.537E-01
DAV:   4    -0.130006452321E+03    0.15097E-02   -0.42659E-03  2000   0.657E-01    0.400E-01
DAV:   5    -0.130005115301E+03    0.13370E-02   -0.26655E-03  1984   0.413E-01    0.253E-01
DAV:   6    -0.130004841804E+03    0.27350E-03   -0.45360E-04  1152   0.204E-01    0.177E-01
DAV:   7    -0.130004676298E+03    0.16551E-03   -0.33158E-04  1008   0.187E-01    0.132E-01
DAV:   8    -0.130004619024E+03    0.57273E-04   -0.31768E-04  1200   0.126E-01
   1 F= -.13000462E+03 E0= -.13000462E+03  d E =-.727992E-55
```

These are its levels at every point that was run.

```
 k-point     1 :       0.0000    0.0000    0.0000
  band No.  band energies     occupation
     46       0.6511      2.00000
     47       0.7889      2.00000
     48       6.2354      0.00000
     49       6.3622      0.00000
 k-point     2 :       0.3333    0.0000    0.0000
  band No.  band energies     occupation
     46       0.7145      2.00000
     47       0.9266      2.00000
     48       6.3021      0.00000
     49       6.3765      0.00000
 k-point     3 :       0.0000    0.5000    0.0000
  band No.  band energies     occupation
     46       0.7822      2.00000
     47       0.9653      2.00000
     48       6.0485      0.00000
     49       6.4496      0.00000
 k-point     4 :       0.3333    0.5000    0.0000
  band No.  band energies     occupation
     46       0.7271      2.00000
     47       1.0360      2.00000
     48       6.1754      0.00000
     49       6.5186      0.00000
 k-point     5 :       0.0000    0.0000    0.5000
  band No.  band energies     occupation
     46       0.5156      2.00000
     47       0.7659      2.00000
     48       6.2333      0.00000
     49       6.2617      0.00000
 k-point     6 :       0.3333    0.0000    0.5000
  band No.  band energies     occupation
     46       0.6767      2.00000
     47       0.9211      2.00000
     48       6.3052      0.00000
     49       6.4132      0.00000
 k-point     7 :       0.0000    0.5000    0.5000
  band No.  band energies     occupation
     46       0.5913      2.00000
     47       0.9830      2.00000
     48       6.1443      0.00000
     49       6.3600      0.00000
 k-point     8 :       0.3333    0.5000    0.5000
  band No.  band energies     occupation
     46       0.7177      2.00000
     47       1.0610      2.00000
     48       6.1434      0.00000
     49       6.4961      0.00000
 k-point     9 :       0.5000   -0.5000    0.0000
  band No.  band energies     occupation
     46       0.6823      2.00000
     47       1.1434      2.00000
     48       6.1714      0.00000
     49       6.5513      0.00000
```

The valence top lies at (0.5, -0.5, 0) and the conduction bottom at (0, 0.5, 0), so the gap is 6.0485 − 1.1434 = 4.905 eV. Among these points the least direct gap is 5.028 eV, at (0.5, -0.5, 0). At the same settings the hybrid thus changes the gap by +1.172 eV. Those settings, with no rVV10, a lower cutoff and fewer points, take the gap from r²SCAN+rVV10's 3.727 to 3.733 eV, which no error bar here covers. Against the gap of the spectrum's own bands, HSE06's lies 4.9051 − 3.7269 = 1.1782 eV higher. Moving all their empty levels up by that puts their least direct gap at 3.828 + 1.178 = 5.01 eV.

For an error bar both were run again on a 2×2×2 mesh. First r²SCAN, then HSE06:

```
 k-point     4 :       0.5000    0.5000    0.0000
  band No.  band energies     occupation
     46       1.3465      2.00000
     47       1.7589      2.00000
     48       5.5897      0.00000
     49       6.0418      0.00000
 k-point     3 :       0.0000    0.5000    0.0000
  band No.  band energies     occupation
     46       1.4690      2.00000
     47       1.6137      2.00000
     48       5.4914      0.00000
     49       5.9623      0.00000
```

```
 k-point     4 :       0.5000    0.5000    0.0000
  band No.  band energies     occupation
     46       0.6783      2.00000
     47       1.1367      2.00000
     48       6.1740      0.00000
     49       6.5529      0.00000
 k-point     3 :       0.0000    0.5000    0.0000
  band No.  band energies     occupation
     46       0.7822      2.00000
     47       0.9641      2.00000
     48       6.0507      0.00000
     49       6.4512      0.00000
```

Here the gaps are 5.4914 − 1.7589 = 3.732 eV and 6.0507 − 1.1367 = 4.914 eV, so the hybrid's change is +1.181 eV. HSE06's gaps on the two meshes differ by |4.9051 − 4.9140| = 0.0089 eV.

Heavy atoms' orbitals make up part of the band edges, so r²SCAN was also run with spinors and spin–orbit coupling, self-consistently on a 3×2×2 mesh with the band edges' own points added. Without the coupling it gave edges that are already printed above. These are the edges with it, where each level holds one electron.

```
 k-point    13 :       0.5000   -0.5000    0.0000
  band No.  band energies     occupation
     91       1.3452      1.00000
     92       1.3452      1.00000
     93       1.7561      1.00000
     94       1.7561      1.00000
     95       5.5858      0.00000
     96       5.5858      0.00000
     97       6.0381      0.00000
     98       6.0381      0.00000
 k-point     4 :       0.0000    0.5000    0.0000
  band No.  band energies     occupation
     91       1.4662      1.00000
     92       1.4662      1.00000
     93       1.6124      1.00000
     94       1.6124      1.00000
     95       5.4875      0.00000
     96       5.4875      0.00000
     97       5.9575      0.00000
     98       5.9575      0.00000
```

The gap goes from 5.4903 − 1.7571 = 3.733 eV to 5.4875 − 1.7561 = 3.731 eV, a change of -0.002 eV. Added to HSE06's gap, that gives 4.90 eV. The spectrum below leaves the coupling out.

#### Which transitions are allowed

A transition's oscillator strength along an axis is f = ΔE |r|² / (ħ²/2m), with r the dipole between its two states, read from VASP's file WAVEDER. It is added up over degenerate levels, for one spin. ħ²/2m is 3.810 eV Å². Here and below, physical constants are CODATA's. V1 is the highest filled band and C1 the lowest empty one. Here a transition counts as allowed if f reaches 0.05 along some axis, as forbidden if it stays under 0.001, and as weak in between. These are the lowest at the points of the further run, among those from at most the 11 highest filled bands to at most the 7 lowest empty ones, with r²SCAN+rVV10's own energies.

At (0.429, -0.4, 0.25):

| ΔE (eV) | From | To | r² along x, y, z (Å²) | f along x | f along y | f along z | Kind |
| --- | --- | --- | --- | --- | --- | --- | --- |
| 3.857 | V1 (O p 76% and Se p 12%) | C1 (Ti d 83%) | 0.0351, 0.0545, 0.0210 | 0.0355 | 0.0551 | 0.0213 | allowed |
| 4.221 | V2 (O p 81%) | C1 (Ti d 83%) | 0.0207, 0.0220, 0.0131 | 0.0229 | 0.0244 | 0.0145 | weak |
| 4.260 | V1 (O p 76% and Se p 12%) | C2 (Ti d 53%, Se p 19% and O p 18%) | 0.0199, 0.0159, 0.0148 | 0.0223 | 0.0178 | 0.0165 | weak |
| 4.314 | V3 (O p 85%) | C1 (Ti d 83%) | 0.0062, 0.0599, 0.0054 | 0.0070 | 0.0679 | 0.0061 | allowed |
| 4.541 | V4 (O p 93%) | C1 (Ti d 83%) | 0.0257, 0.0043, 0.0141 | 0.0306 | 0.0051 | 0.0168 | weak |
| 4.624 | V1 (O p 76% and Se p 12%) | C3 (Ti d 65% and O p 19%) | 0.0370, 0.0024, 0.0365 | 0.0449 | 0.0029 | 0.0443 | weak |
| 4.624 | V2 (O p 81%) | C2 (Ti d 53%, Se p 19% and O p 18%) | 0.0315, 0.0141, 0.0177 | 0.0382 | 0.0171 | 0.0215 | weak |
| 4.658 | V5 (O p 88%) | C1 (Ti d 83%) | 0.0044, 0.0708, 0.0034 | 0.0053 | 0.0866 | 0.0042 | allowed |
| 4.703 | V6 (O p 91%) | C1 (Ti d 83%) | 0.0219, 0.0137, 0.0278 | 0.0271 | 0.0169 | 0.0343 | weak |
| 4.717 | V3 (O p 85%) | C2 (Ti d 53%, Se p 19% and O p 18%) | 0.0187, 0.0344, 0.0190 | 0.0231 | 0.0426 | 0.0235 | weak |
| 4.904 | V7 (O p 89%) | C1 (Ti d 83%) | 0.0139, 0.0273, 0.0395 | 0.0179 | 0.0351 | 0.0509 | allowed |
| 4.942 | V1 (O p 76% and Se p 12%) | C4 (Ti d 58%, O p 19% and Se p 14%) | 0.0010, 0.0064, 0.0518 | 0.0013 | 0.0083 | 0.0671 | allowed |

At (0.5, -0.5, 0):

| ΔE (eV) | From | To | r² along x, y, z (Å²) | f along x | f along y | f along z | Kind |
| --- | --- | --- | --- | --- | --- | --- | --- |
| 3.828 | V1 (O p 74% and Se p 13%) | C1 (Ti d 83%) | 0.0694, 0.0639, 0.0221 | 0.0698 | 0.0642 | 0.0222 | allowed |
| 4.241 | V2 (O p 75% and Se p 12%) | C1 (Ti d 83%) | 0.0002, 0.0794, 0.0010 | 0.0002 | 0.0884 | 0.0011 | allowed |
| 4.279 | V1 (O p 74% and Se p 13%) | C2 (Ti d 54%, O p 19% and Se p 18%) | 0.0073, 0.0138, 0.0233 | 0.0082 | 0.0155 | 0.0261 | weak |
| 4.301 | V3 (O p 96%) | C1 (Ti d 83%) | 0.0002, 0.0038, 0.0250 | 0.0003 | 0.0043 | 0.0282 | weak |
| 4.400 | V4 (O p 83%) | C1 (Ti d 83%) | 0.0403, 0.0777, 0.0055 | 0.0466 | 0.0898 | 0.0063 | allowed |
| 4.576 | V5 (O p 90%) | C1 (Ti d 83%) | 0.0252, 0.0453, 0.0182 | 0.0303 | 0.0544 | 0.0219 | allowed |
| 4.620 | V1 (O p 74% and Se p 13%) | C3 (Ti d 64%, O p 19% and Se p 10%) | 0.0668, 0.0001, 0.0437 | 0.0810 | 0.0001 | 0.0529 | allowed |
| 4.692 | V2 (O p 75% and Se p 12%) | C2 (Ti d 54%, O p 19% and Se p 18%) | 0.0176, 0.0045, 0.0489 | 0.0216 | 0.0056 | 0.0602 | allowed |
| 4.752 | V3 (O p 96%) | C2 (Ti d 54%, O p 19% and Se p 18%) | 0.0002, 0.0245, 0.0034 | 0.0003 | 0.0305 | 0.0042 | weak |
| 4.830 | V6 (O p 93%) | C1 (Ti d 83%) | 0.0154, 0.0033, 0.0388 | 0.0196 | 0.0042 | 0.0492 | weak |
| 4.851 | V4 (O p 83%) | C2 (Ti d 54%, O p 19% and Se p 18%) | 0.0831, 0.0282, 0.0006 | 0.1058 | 0.0359 | 0.0008 | allowed |
| 4.912 | V7 (O p 91%) | C1 (Ti d 83%) | 0.0217, 0.0059, 0.0402 | 0.0280 | 0.0076 | 0.0519 | allowed |

At (0, -0.5, 0):

| ΔE (eV) | From | To | r² along x, y, z (Å²) | f along x | f along y | f along z | Kind |
| --- | --- | --- | --- | --- | --- | --- | --- |
| 3.871 | V1 (O p 77%) | C1 (Ti d 79%) | 0.0030, 0.0266, 0.0635 | 0.0031 | 0.0270 | 0.0645 | allowed |
| 4.018 | V2 (O p 84%) | C1 (Ti d 79%) | 0.0000, 0.1860, 0.0368 | 0.0000 | 0.1961 | 0.0388 | allowed |
| 4.302 | V3 (O p 89%) | C1 (Ti d 79%) | 0.0238, 0.0430, 0.0024 | 0.0269 | 0.0485 | 0.0027 | weak |
| 4.341 | V1 (O p 77%) | C2 (Ti d 44%, Se p 24% and O p 21%) | 0.0006, 0.0006, 0.0027 | 0.0007 | 0.0007 | 0.0031 | weak |
| 4.485 | V4 (O p 87%) | C1 (Ti d 79%) | 0.0483, 0.0000, 0.0742 | 0.0569 | 0.0000 | 0.0874 | allowed |
| 4.488 | V2 (O p 84%) | C2 (Ti d 44%, Se p 24% and O p 21%) | 0.0141, 0.0048, 0.0031 | 0.0167 | 0.0057 | 0.0036 | weak |
| 4.569 | V5 (O p 90%) | C1 (Ti d 79%) | 0.0078, 0.0746, 0.0115 | 0.0093 | 0.0894 | 0.0138 | allowed |
| 4.691 | V6 (O p 87%) | C1 (Ti d 79%) | 0.0051, 0.0533, 0.0016 | 0.0062 | 0.0656 | 0.0020 | allowed |
| 4.693 | V1 (O p 77%) | C3 (Ti d 55%, O p 19% and Se p 17%) | 0.0000, 0.0086, 0.0036 | 0.0000 | 0.0106 | 0.0044 | weak |
| 4.714 | V7 (O p 94%) | C1 (Ti d 79%) | 0.0148, 0.0001, 0.0200 | 0.0183 | 0.0001 | 0.0248 | weak |
| 4.732 | V1 (O p 77%) | C4 (Ti d 72% and O p 13%) | 0.0013, 0.0005, 0.2054 | 0.0016 | 0.0007 | 0.2551 | allowed |
| 4.772 | V3 (O p 89%) | C2 (Ti d 44%, Se p 24% and O p 21%) | 0.0168, 0.0104, 0.0000 | 0.0210 | 0.0131 | 0.0001 | weak |

At Γ:

| ΔE (eV) | From | To | r² along x, y, z (Å²) | f along x | f along y | f along z | Kind |
| --- | --- | --- | --- | --- | --- | --- | --- |
| 4.219 | V1 (O p 82%) | C1 (Ti d 74% and O p 14%) | 0.0001, 0.0005, 0.0662 | 0.0001 | 0.0005 | 0.0733 | allowed |
| 4.353 | V2 (O p 83%) | C1 (Ti d 74% and O p 14%) | 0.0043, 0.0218, 0.0509 | 0.0049 | 0.0249 | 0.0582 | allowed |
| 4.393 | V1 (O p 82%) | C2 (Ti d 40%, Se p 26% and O p 23%) | 0.0061, 0.0011, 0.0171 | 0.0070 | 0.0013 | 0.0197 | weak |
| 4.527 | V2 (O p 83%) | C2 (Ti d 40%, Se p 26% and O p 23%) | 0.0523, 0.0787, 0.0040 | 0.0622 | 0.0935 | 0.0047 | allowed |
| 4.540 | V3 (O p 88%) | C1 (Ti d 74% and O p 14%) | 0.0001, 0.0000, 0.0026 | 0.0001 | 0.0000 | 0.0031 | weak |
| 4.713 | V3 (O p 88%) | C2 (Ti d 40%, Se p 26% and O p 23%) | 0.0031, 0.0072, 0.0001 | 0.0038 | 0.0089 | 0.0001 | weak |
| 4.783 | V4 (O p 94%) | C1 (Ti d 74% and O p 14%) | 0.0815, 0.0201, 0.0090 | 0.1023 | 0.0252 | 0.0113 | allowed |
| 4.790 | V1 (O p 82%) | C3 (Ti d 69% and O p 16%) | 0.0001, 0.0042, 0.0232 | 0.0002 | 0.0053 | 0.0292 | weak |
| 4.869 | V5 (O p 91%) | C1 (Ti d 74% and O p 14%) | 0.0005, 0.0070, 0.0078 | 0.0006 | 0.0090 | 0.0100 | weak |
| 4.918 | V1 (O p 82%) | C4 (Ti d 58%, Se p 19% and O p 13%) | 0.0000, 0.0000, 0.2098 | 0.0001 | 0.0001 | 0.2708 | allowed |
| 4.924 | V2 (O p 83%) | C3 (Ti d 69% and O p 16%) | 0.0029, 0.1078, 0.0052 | 0.0037 | 0.1394 | 0.0068 | allowed |
| 4.957 | V4 (O p 94%) | C2 (Ti d 40%, Se p 26% and O p 23%) | 0.0000, 0.0721, 0.0548 | 0.0000 | 0.0938 | 0.0712 | allowed |

The lowest transition, at (0.5, -0.5, 0), goes from O p 74% and Se p 13% to Ti d 83%. It is allowed, with f = 0.070 along x.

#### The spectrum

These are rows of VASP's imaginary part, every 0.1 eV and then every 0.5, on the 7×5×4 mesh, from just under the gap, before any shift.

```
  frequency dependent IMAGINARY DIELECTRIC FUNCTION (independent particle, no local field effects) density-density
     E(ev)      X         Y         Z        XY        YZ        ZX
    3.600000    0.000000    0.000000    0.000000    0.000000    0.000000    0.000000
    3.700000    0.000000    0.000000    0.000000    0.000000    0.000000    0.000000
    3.800000    0.000000    0.000000    0.000000    0.000000    0.000000    0.000000
    3.900000    0.222513    0.336259    0.173443    0.206167    0.153291    0.170123
    4.000000    0.340582    0.650101    0.711386    0.230858    0.502822    0.313723
    4.100000    0.699169    0.828789    1.235483    0.197325    0.636847    0.703356
    4.200000    0.327074    1.396174    1.216124   -0.056927    0.664842    0.344166
    4.300000    1.264483    2.191744    1.524084   -0.335598    0.019511    0.431237
    4.400000    0.477962    1.091373    0.492659   -0.117766    0.076970    0.256646
    4.500000    1.508008    1.656793    1.342421   -0.587003   -0.203649    0.861628
    4.600000    1.325787    1.551045    1.180835    0.394102    0.279286    0.821667
    4.700000    2.989499    3.559987    6.459512    0.373354    0.307765    2.234805
    4.800000    1.541167    1.296023    2.074129    0.588344    0.108398    1.009878
    4.900000    2.081530    2.316244    3.800376    0.910637    0.468629    1.223099
    5.000000    2.037868    2.437287    3.039361    0.853799    0.403479    0.693333
    5.100000    1.769852    3.426448    3.520942    0.782318    0.350235    0.338933
    5.200000    1.642617    2.306749    3.199781    0.445542   -0.176899    0.140564
    5.300000    1.789977    2.737918    2.516677    0.553604    0.088323   -0.058123
    5.400000    2.379225    2.341466    2.644036    0.783359    0.224838   -0.121772
    5.500000    2.864330    2.151851    2.161382    0.736257    0.169400   -0.165361
    5.600000    3.283990    3.607294    3.905817    0.801833    0.110618   -0.884392
    5.700000    2.971377    2.705645    3.475145    0.395544   -0.105383   -0.803062
    5.800000    3.438057    2.842762    3.870107    0.526583    0.014109   -0.524938
    5.900000    4.189549    2.862479    5.048926   -0.233486    0.874765   -1.333338
    6.000000    3.864034    3.004789    4.991016    0.279563   -0.168641   -0.901634
    6.100000    3.565464    3.351699    4.123488    0.471955   -0.178029   -0.201448
    6.200000    3.707887    3.402903    4.249986    0.727773   -0.106131   -0.367108
    6.300000    4.045641    3.915703    5.388645    0.658774    0.082924   -0.250316
    6.400000    4.500760    4.203882    5.003575    0.322322   -0.033255   -0.770628
    6.500000    3.928057    4.022857    4.214833    0.302594    0.557401   -0.933929
    6.600000    3.930573    4.254894    4.858061    0.721879    0.519255   -0.496824
    6.700000    4.843646    4.121493    4.795895    1.029320   -0.026533   -0.975672
    6.800000    4.608153    3.898785    3.866435    0.561037   -0.576663   -0.871020
    6.900000    5.328222    4.820116    4.639678    0.527412   -0.641706   -1.143141
    7.000000    4.321483    4.220614    3.408249    0.443563   -0.664603   -0.902522
    7.100000    5.383636    4.984605    4.126491    0.972942   -0.879778   -1.312469
    7.200000    5.040422    4.564445    3.454799    0.850389   -0.513878   -0.931803
    7.300000    4.480457    4.423785    3.159488    0.914706   -0.537501   -0.891983
    7.400000    3.932300    4.551079    3.329241    0.859113   -0.333295   -0.545229
    7.500000    3.918842    4.238179    3.349925    0.774582   -0.508746   -0.613509
    7.600000    3.330334    3.391340    2.751734    0.411534   -0.249640   -0.374900
    7.700000    4.081784    4.328825    3.822710    0.284130   -0.317380   -0.349371
    7.800000    3.272024    3.486634    3.180608    0.157980   -0.333647   -0.157857
    7.900000    3.155463    3.724136    3.495097    0.048329   -0.094690   -0.138222
    8.000000    2.894503    3.123838    3.553963   -0.015372    0.100344   -0.112472
    8.100000    2.938092    3.447013    3.219949   -0.054765    0.081626   -0.194033
    8.200000    3.227438    3.996523    3.677672   -0.316936   -0.047553   -0.505710
    8.300000    2.891171    3.573807    3.137839   -0.211267   -0.093213   -0.283790
    8.400000    2.828150    3.111096    2.748099   -0.370063    0.466127   -0.623662
    8.500000    2.709287    3.236111    2.451307   -0.096404    0.282031   -0.515136
    8.600000    3.155278    3.408365    2.623445    0.035125    0.243283   -0.519022
    8.700000    3.544341    3.050950    3.027144    0.098441    0.125959   -0.952191
    8.800000    2.808350    2.911227    2.742567    0.375063    0.241659   -0.669487
    8.900000    3.056960    3.083061    3.346276    0.747996    0.233651   -0.820323
    9.000000    2.614921    2.748956    2.844861    0.899726    0.135203   -0.812106
    9.100000    2.619654    2.888267    2.576490    0.847484    0.209812   -0.383069
    9.200000    3.382503    2.903936    3.460072    0.541649    0.127688   -0.841409
    9.300000    2.677632    2.718985    2.966354    0.346959    0.429024   -0.369381
    9.400000    2.554964    2.268219    2.641671   -0.009126    0.213073   -0.078110
    9.500000    2.406161    2.387419    2.508240   -0.013143    0.199502   -0.339136
    9.600000    2.494105    2.741098    2.381090   -0.123338   -0.521944   -0.220680
    9.700000    2.469913    2.910355    2.338258    0.232833    0.000708    0.027797
    9.800000    1.906453    2.076432    1.855334    0.139016    0.097079   -0.053525
    9.900000    1.753282    2.090545    1.884116    0.130191    0.192733    0.142399
   10.000000    2.009643    2.147708    2.251057    0.125475    0.007043    0.315954
   10.100000    2.207946    2.122743    2.542792    0.250092    0.226691    0.429270
   10.200000    2.354193    2.784286    2.460881    0.313205    0.403309    0.449541
   10.300000    2.089940    2.742004    2.000462   -0.066271   -0.066814    0.322775
   10.400000    2.203178    4.151588    2.151422    0.130620   -0.192390    0.404905
   10.500000    1.752366    2.001776    1.851878    0.119863   -0.031174    0.302330
   10.600000    2.265754    1.932758    2.345946    0.378252   -0.079736    0.098931
   10.700000    1.991735    1.804833    1.866707    0.179953   -0.157053    0.064875
   10.800000    2.367216    1.490577    1.940430    0.165164   -0.258634   -0.093627
   10.900000    2.123019    1.406692    2.469394    0.177010   -0.082404   -0.043768
   11.000000    2.363802    1.206176    2.734783    0.276452    0.211465    0.172435
   11.100000    2.264944    1.662289    2.969935    0.134610    0.220644    0.105442
   11.200000    2.811888    1.592435    2.874719   -0.195453    0.129811    0.556581
   11.300000    2.152765    1.453832    1.932812   -0.234333    0.155249   -0.096632
   11.400000    3.200358    1.478842    2.670003   -0.268611    0.003716   -0.573032
   11.500000    2.486117    1.229880    2.745641   -0.032536   -0.105222   -0.422009
   11.600000    1.896817    1.484043    2.245345   -0.132216   -0.111558   -0.349348
   11.700000    2.267546    2.181974    2.338341   -0.124885   -0.103236   -0.054841
   11.800000    2.273306    2.178897    2.150448   -0.088936   -0.150168    0.142622
   11.900000    1.963102    2.332760    2.071167   -0.323854   -0.001164   -0.085302
   12.000000    1.928841    1.970364    2.073765   -0.135780   -0.142185   -0.298780
   12.100000    2.027211    2.355156    2.222699   -0.364280   -0.299282   -0.308991
   12.200000    2.221288    2.489598    2.389112   -0.479655   -0.383518    0.023512
   12.300000    2.002457    2.534293    2.221201   -0.439533   -0.345362   -0.062346
   12.400000    2.027532    2.205004    2.153004   -0.352362   -0.129732   -0.040254
   12.500000    2.096497    2.424513    2.330970   -0.307975   -0.154182   -0.056762
   12.600000    2.215146    2.608165    2.432434   -0.326940   -0.216301   -0.352978
   12.700000    2.186803    2.486996    2.275644   -0.427991   -0.121228   -0.245486
   12.800000    2.598481    2.617543    2.236388   -0.429455   -0.102446   -0.135549
   12.900000    2.580072    2.365311    2.060355   -0.176582    0.116134   -0.249654
   13.000000    2.524758    2.387980    2.318132    0.024665    0.081448   -0.235625
   13.100000    2.360007    2.204056    2.280217   -0.040966    0.085678   -0.292428
   13.200000    2.571244    2.562304    2.540254   -0.027760    0.253634   -0.217489
   13.300000    2.230689    2.398113    2.383222   -0.000007    0.251857   -0.219511
   13.400000    2.204830    2.100579    2.261415   -0.052912    0.339064    0.071380
   13.500000    2.446725    2.384454    2.826747    0.086553    0.290481    0.096801
   13.600000    2.687228    2.655380    3.233684    0.286294    0.443485    0.133355
   13.700000    2.488596    2.193771    2.488133    0.178681   -0.077771   -0.144044
   13.800000    2.474928    2.432302    2.673247    0.312161    0.206618   -0.210741
   14.000000    1.875301    2.154151    2.636842    0.149327    0.358156   -0.405318
   14.500000    1.804125    1.715068    1.783648    0.293062    0.190507    0.145113
   15.000000    1.888290    1.747349    1.613292   -0.143114    0.014749    0.095365
   15.500000    1.943268    1.707503    1.941247   -0.064357    0.119811    0.313103
   16.000000    1.779205    1.885141    1.636626    0.030066   -0.010994    0.155223
   16.500000    1.669096    1.683244    1.641389    0.011504    0.131139    0.058005
   17.000000    1.846356    2.009737    1.568314   -0.044862   -0.001222    0.129188
   17.500000    1.487280    1.685389    1.532422    0.016520   -0.096459    0.047927
   18.000000    1.548651    1.941633    1.519282   -0.017908   -0.033006   -0.007779
   18.500000    1.379932    1.591403    1.519291   -0.124597   -0.045585    0.087959
   19.000000    1.377199    1.392499    1.398943   -0.047360    0.030843    0.170994
   19.500000    1.323609    1.358070    1.427834   -0.007473   -0.062609    0.057404
   20.000000    1.229069    1.254267    1.222227    0.053410   -0.012412   -0.005269
   20.500000    1.068198    1.109577    1.170098   -0.044494   -0.028596    0.063113
   21.000000    0.945947    0.965850    1.055026   -0.047471    0.002902    0.059941
   21.500000    0.936642    1.382422    1.038641   -0.027332    0.203305    0.061717
   22.000000    1.070221    0.951182    0.971009   -0.058707    0.034005    0.137988
   22.500000    0.911093    0.803553    0.936062   -0.081214   -0.028985   -0.019477
   23.000000    0.736782    0.721992    0.729632   -0.064079   -0.021116   -0.014289
   23.500000    0.727547    0.666923    0.699082   -0.032186   -0.027404    0.015911
```

Every transition under 30 eV was moved up by the 1.178 eV that brings the gap to HSE06's, with its dipole kept, and ε₁ was found again. That takes the mean static permittivity from 3.80 to 3.46, with principal values from 3.22 to 3.60.

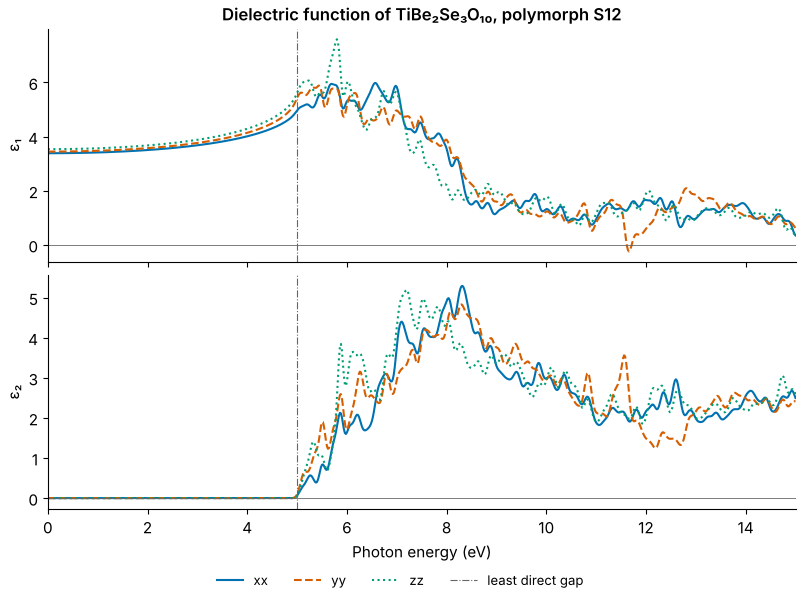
The real (top) and imaginary (bottom) diagonal parts of the dielectric tensor from independent transitions in r²SCAN+rVV10, moved up by 1.18 eV to HSE06's gap, smoothed by 0.05 eV.

The table gives the tensor that results, in the axes above, each value as a mean over 0.02 eV. The complex index is n + ik = √ε, the absorption coefficient is α = 4πk/λ, and the reflectance face on is |(√ε − 1)/(√ε + 1)|². In the table n, k and α are those of the mean of the tensor's diagonal, and R is the mean over its three principal polarisations.

| Energy (eV) | ε₁ xx | ε₁ yy | ε₁ zz | ε₁ xy | ε₁ xz | ε₁ yz | ε₂ xx | ε₂ yy | ε₂ zz | ε₂ xy | ε₂ xz | ε₂ yz | n | k | α (1/µm) | R (%) |
| --- | --- | --- | --- | --- | --- | --- | --- | --- | --- | --- | --- | --- | --- | --- | --- | --- |
| 0.0 | 3.39 | 3.45 | 3.54 | 0.16 | -0.08 | 0.04 | 0.00 | 0.00 | 0.00 | 0.00 | 0.00 | 0.00 | 1.859 | 0.000 | 0.00 | 9.0 |
| 0.5 | 3.39 | 3.45 | 3.54 | 0.16 | -0.08 | 0.04 | 0.00 | 0.00 | 0.00 | 0.00 | 0.00 | 0.00 | 1.861 | 0.000 | 0.00 | 9.0 |
| 1.0 | 3.41 | 3.48 | 3.57 | 0.17 | -0.08 | 0.04 | 0.00 | 0.00 | 0.00 | 0.00 | 0.00 | 0.00 | 1.867 | 0.000 | 0.00 | 9.1 |
| 1.5 | 3.45 | 3.51 | 3.61 | 0.17 | -0.08 | 0.04 | 0.00 | 0.00 | 0.00 | 0.00 | 0.00 | 0.00 | 1.877 | 0.000 | 0.00 | 9.3 |
| 2.0 | 3.50 | 3.57 | 3.67 | 0.18 | -0.08 | 0.05 | 0.00 | 0.00 | 0.00 | 0.00 | 0.00 | 0.00 | 1.893 | 0.000 | 0.00 | 9.5 |
| 2.5 | 3.58 | 3.65 | 3.76 | 0.19 | -0.08 | 0.05 | 0.00 | 0.00 | 0.00 | 0.00 | 0.00 | 0.00 | 1.914 | 0.000 | 0.00 | 9.8 |
| 3.0 | 3.68 | 3.76 | 3.88 | 0.20 | -0.08 | 0.06 | 0.00 | 0.00 | 0.00 | 0.00 | 0.00 | 0.00 | 1.943 | 0.000 | 0.00 | 10.3 |
| 3.5 | 3.82 | 3.92 | 4.05 | 0.22 | -0.07 | 0.07 | 0.00 | 0.00 | 0.00 | 0.00 | 0.00 | 0.00 | 1.982 | 0.000 | 0.00 | 10.8 |
| 4.0 | 4.01 | 4.14 | 4.29 | 0.25 | -0.05 | 0.09 | 0.00 | 0.00 | 0.00 | 0.00 | 0.00 | 0.00 | 2.036 | 0.000 | 0.00 | 11.6 |
| 4.1 | 4.06 | 4.19 | 4.35 | 0.25 | -0.05 | 0.10 | 0.00 | 0.00 | 0.00 | 0.00 | 0.00 | 0.00 | 2.050 | 0.000 | 0.00 | 11.8 |
| 4.2 | 4.11 | 4.26 | 4.42 | 0.26 | -0.04 | 0.10 | 0.00 | 0.00 | 0.00 | 0.00 | 0.00 | 0.00 | 2.064 | 0.000 | 0.00 | 12.0 |
| 4.3 | 4.17 | 4.33 | 4.49 | 0.27 | -0.03 | 0.11 | 0.00 | 0.00 | 0.00 | 0.00 | 0.00 | 0.00 | 2.080 | 0.000 | 0.00 | 12.3 |
| 4.4 | 4.23 | 4.40 | 4.57 | 0.28 | -0.02 | 0.12 | 0.00 | 0.00 | 0.00 | 0.00 | 0.00 | 0.00 | 2.098 | 0.000 | 0.00 | 12.5 |
| 4.5 | 4.30 | 4.49 | 4.67 | 0.29 | -0.01 | 0.13 | 0.00 | 0.00 | 0.00 | 0.00 | 0.00 | 0.00 | 2.118 | 0.000 | 0.00 | 12.8 |
| 4.6 | 4.38 | 4.59 | 4.78 | 0.30 | 0.01 | 0.15 | 0.00 | 0.00 | 0.00 | 0.00 | 0.00 | 0.00 | 2.141 | 0.000 | 0.00 | 13.2 |
| 4.7 | 4.48 | 4.71 | 4.90 | 0.32 | 0.04 | 0.17 | 0.00 | 0.00 | 0.00 | 0.00 | 0.00 | 0.00 | 2.167 | 0.000 | 0.00 | 13.6 |
| 4.8 | 4.59 | 4.85 | 5.06 | 0.34 | 0.07 | 0.20 | 0.00 | 0.00 | 0.00 | 0.00 | 0.00 | 0.00 | 2.198 | 0.000 | 0.00 | 14.0 |
| 4.9 | 4.73 | 5.05 | 5.26 | 0.38 | 0.12 | 0.26 | 0.00 | 0.00 | 0.00 | 0.00 | 0.00 | 0.00 | 2.239 | 0.000 | 0.00 | 14.6 |
| 5.0 | 4.96 | 5.39 | 5.57 | 0.47 | 0.24 | 0.39 | 0.00 | 0.00 | 0.00 | 0.00 | 0.00 | 0.00 | 2.304 | 0.000 | 0.00 | 15.5 |
| 5.1 | 5.10 | 5.75 | 6.10 | 0.41 | 0.31 | 0.59 | 0.26 | 0.53 | 0.40 | 0.22 | 0.18 | 0.31 | 2.379 | 0.084 | 4.33 | 16.6 |
| 5.2 | 5.26 | 5.39 | 6.00 | 0.28 | 0.39 | 0.19 | 0.40 | 0.46 | 0.70 | 0.21 | 0.37 | 0.39 | 2.358 | 0.110 | 5.81 | 16.5 |
| 5.3 | 4.96 | 5.82 | 6.12 | 0.19 | 0.04 | 0.21 | 0.56 | 0.86 | 1.41 | 0.20 | 0.66 | 0.71 | 2.382 | 0.198 | 10.65 | 17.1 |
| 5.4 | 5.27 | 5.51 | 5.22 | 0.10 | -0.15 | -0.50 | 0.27 | 1.31 | 0.79 | -0.11 | 0.23 | 0.46 | 2.316 | 0.171 | 9.34 | 16.1 |
| 5.5 | 5.38 | 5.67 | 5.52 | 0.18 | 0.06 | -0.38 | 1.41 | 3.34 | 1.39 | -0.77 | 0.53 | -0.10 | 2.389 | 0.428 | 23.89 | 18.5 |
| 5.6 | 5.57 | 5.07 | 5.98 | 0.66 | 0.19 | -0.10 | 0.50 | 0.99 | 0.47 | -0.09 | 0.32 | 0.09 | 2.358 | 0.138 | 7.83 | 16.5 |
| 5.7 | 5.97 | 5.99 | 6.92 | 0.78 | 0.20 | -0.07 | 1.43 | 1.75 | 1.35 | -0.56 | 0.74 | -0.33 | 2.526 | 0.299 | 17.27 | 19.5 |
| 5.8 | 6.07 | 5.93 | 8.26 | 0.90 | 0.46 | 0.21 | 1.84 | 1.73 | 1.82 | 0.49 | 1.16 | 0.33 | 2.622 | 0.343 | 20.14 | 20.6 |
| 5.9 | 4.37 | 4.34 | 3.97 | 0.77 | -1.16 | 0.11 | 2.88 | 3.44 | 4.86 | 0.28 | 1.93 | 0.68 | 2.221 | 0.839 | 50.17 | 21.0 |
| 6.0 | 5.58 | 5.38 | 6.73 | 1.02 | -0.56 | 0.07 | 1.63 | 1.49 | 2.91 | 0.62 | 1.15 | 0.16 | 2.462 | 0.408 | 24.82 | 19.0 |
| 6.1 | 5.13 | 5.44 | 5.52 | 0.55 | -1.19 | -0.09 | 1.64 | 2.19 | 3.78 | 0.79 | 1.10 | 0.40 | 2.376 | 0.534 | 33.01 | 19.3 |
| 6.2 | 5.34 | 5.85 | 5.32 | 0.41 | -1.27 | -0.06 | 2.27 | 2.77 | 3.31 | 0.93 | 0.73 | 0.48 | 2.415 | 0.576 | 36.18 | 19.8 |
| 6.3 | 4.93 | 4.41 | 4.52 | 0.07 | -1.35 | -0.55 | 1.60 | 3.25 | 3.42 | 0.64 | 0.33 | 0.28 | 2.236 | 0.617 | 39.38 | 18.2 |
| 6.4 | 5.41 | 4.67 | 3.98 | 0.30 | -1.44 | -0.20 | 1.73 | 2.31 | 2.79 | 0.45 | 0.07 | -0.18 | 2.224 | 0.512 | 33.19 | 16.8 |
| 6.5 | 5.73 | 4.51 | 4.85 | 0.32 | -1.23 | 0.00 | 1.87 | 2.69 | 2.77 | 0.62 | 0.00 | 0.13 | 2.305 | 0.530 | 34.94 | 17.8 |
| 6.6 | 6.12 | 4.69 | 4.64 | 0.20 | -1.37 | -0.15 | 2.92 | 2.55 | 2.76 | 0.71 | -0.24 | 0.29 | 2.344 | 0.585 | 39.14 | 18.5 |
| 6.7 | 5.65 | 5.16 | 5.73 | 0.11 | -1.46 | -0.29 | 3.10 | 2.25 | 2.35 | 0.79 | -0.24 | 0.06 | 2.408 | 0.533 | 36.21 | 19.0 |
| 6.8 | 5.16 | 4.44 | 5.25 | -0.17 | -1.19 | -0.19 | 3.33 | 3.53 | 3.90 | 0.79 | -0.87 | 0.18 | 2.352 | 0.763 | 52.59 | 20.3 |
| 6.9 | 5.23 | 4.37 | 5.05 | -0.24 | -0.90 | -0.04 | 2.75 | 2.35 | 3.24 | 0.33 | -0.76 | -0.20 | 2.291 | 0.606 | 42.40 | 18.0 |
| 7.0 | 6.18 | 5.15 | 5.86 | -0.40 | -1.25 | 0.45 | 3.96 | 3.32 | 4.57 | 0.54 | -0.72 | 0.32 | 2.519 | 0.784 | 55.65 | 22.3 |
| 7.1 | 4.95 | 4.96 | 4.72 | 0.46 | -0.39 | -0.83 | 4.77 | 3.45 | 5.48 | -0.07 | -1.38 | 0.61 | 2.404 | 0.950 | 68.35 | 23.0 |
| 7.2 | 4.31 | 4.90 | 4.44 | 0.45 | 0.20 | -0.55 | 3.99 | 3.31 | 5.51 | 0.36 | -0.58 | -0.16 | 2.323 | 0.920 | 67.11 | 21.9 |
| 7.3 | 4.49 | 4.86 | 3.56 | 0.56 | -0.60 | -0.01 | 3.88 | 3.95 | 4.29 | 0.81 | -0.35 | 0.05 | 2.260 | 0.894 | 66.15 | 20.8 |
| 7.4 | 3.92 | 4.01 | 3.30 | 0.01 | -0.42 | -0.38 | 3.27 | 3.00 | 3.75 | 0.57 | -0.27 | -0.31 | 2.093 | 0.798 | 59.85 | 18.0 |
| 7.5 | 4.61 | 4.89 | 3.58 | 0.05 | -0.90 | -0.14 | 4.64 | 4.48 | 5.87 | 0.81 | -0.27 | 0.00 | 2.345 | 1.066 | 81.01 | 24.1 |
| 7.6 | 3.83 | 4.13 | 2.90 | 0.00 | -0.81 | 0.31 | 4.26 | 4.23 | 4.98 | 0.30 | -0.92 | 0.32 | 2.167 | 1.036 | 79.83 | 21.9 |
| 7.7 | 3.98 | 3.71 | 3.01 | 0.32 | -0.42 | -0.50 | 4.24 | 4.20 | 4.54 | 0.26 | -1.07 | 0.56 | 2.141 | 1.010 | 78.82 | 21.3 |
| 7.8 | 4.05 | 3.77 | 2.86 | 0.27 | -0.40 | -0.67 | 3.90 | 4.25 | 4.97 | 0.75 | -0.43 | 0.50 | 2.144 | 1.020 | 80.64 | 21.8 |
| 7.9 | 3.88 | 3.52 | 1.99 | -0.07 | -0.55 | -1.09 | 4.59 | 3.89 | 4.34 | 0.91 | -1.06 | -0.20 | 2.053 | 1.041 | 83.37 | 21.7 |
| 8.0 | 3.83 | 4.25 | 2.70 | -0.17 | -0.31 | -0.86 | 4.69 | 4.01 | 4.19 | 0.38 | -0.74 | -0.70 | 2.144 | 1.002 | 81.27 | 21.3 |
| 8.1 | 2.41 | 3.21 | 1.37 | -0.03 | -0.16 | -0.45 | 4.59 | 4.69 | 4.10 | 0.45 | -0.94 | -0.67 | 1.919 | 1.163 | 95.47 | 22.2 |
| 8.2 | 3.51 | 3.39 | 2.21 | 0.26 | -0.43 | -0.35 | 4.55 | 4.22 | 3.49 | 0.47 | -1.01 | -0.70 | 2.016 | 1.014 | 84.28 | 20.0 |
| 8.3 | 2.63 | 2.75 | 1.66 | 0.04 | 0.09 | 0.10 | 5.40 | 5.10 | 4.00 | 0.98 | -1.31 | -0.85 | 1.965 | 1.230 | 103.45 | 23.1 |
| 8.4 | 1.69 | 2.46 | 1.62 | -0.19 | 0.28 | 0.17 | 4.99 | 4.51 | 3.36 | 0.81 | -0.93 | -0.48 | 1.820 | 1.178 | 100.31 | 21.7 |
| 8.5 | 1.43 | 2.26 | 2.01 | -0.27 | 0.35 | 0.15 | 4.41 | 4.48 | 3.27 | 0.96 | -0.84 | -0.61 | 1.785 | 1.135 | 97.80 | 20.7 |
| 8.6 | 1.90 | 1.99 | 2.18 | -0.45 | 0.22 | 0.15 | 4.08 | 4.61 | 3.40 | 1.06 | -0.74 | -0.37 | 1.807 | 1.115 | 97.15 | 20.6 |
| 8.7 | 1.30 | 1.48 | 1.74 | -0.80 | 0.56 | 0.48 | 3.84 | 4.12 | 3.25 | 0.71 | -0.56 | -0.36 | 1.664 | 1.122 | 98.98 | 20.8 |
| 8.8 | 1.72 | 2.08 | 2.42 | -0.91 | 0.47 | 0.22 | 3.47 | 3.49 | 2.93 | 0.29 | -0.34 | -0.33 | 1.728 | 0.953 | 85.03 | 18.2 |
| 8.9 | 1.20 | 1.62 | 1.89 | -0.70 | 0.39 | 0.29 | 4.06 | 4.18 | 3.79 | 0.30 | -0.36 | -0.24 | 1.713 | 1.170 | 105.50 | 21.9 |
| 9.0 | 1.16 | 1.79 | 1.94 | -0.68 | 0.19 | 0.46 | 3.14 | 3.54 | 3.16 | 0.16 | -0.18 | -0.32 | 1.627 | 1.008 | 91.94 | 18.5 |
| 9.1 | 1.33 | 1.30 | 1.95 | -0.53 | 0.20 | 0.59 | 3.10 | 3.42 | 3.55 | 0.01 | -0.08 | 0.00 | 1.614 | 1.040 | 95.88 | 19.1 |
| 9.2 | 1.51 | 1.88 | 1.58 | -0.48 | -0.07 | 0.35 | 2.97 | 3.27 | 3.67 | -0.02 | -0.20 | 0.12 | 1.636 | 1.010 | 94.19 | 18.1 |
| 9.3 | 1.60 | 1.95 | 1.49 | -0.61 | -0.11 | 0.20 | 2.92 | 3.49 | 3.13 | -0.10 | -0.25 | -0.01 | 1.624 | 0.979 | 92.24 | 17.4 |
| 9.4 | 1.58 | 1.34 | 1.32 | -0.26 | 0.07 | 0.39 | 3.31 | 3.88 | 3.70 | -0.32 | -0.47 | 0.07 | 1.629 | 1.114 | 106.17 | 20.1 |
| 9.5 | 1.26 | 1.14 | 1.24 | -0.29 | -0.22 | 0.54 | 2.71 | 3.52 | 3.33 | -0.39 | -0.39 | -0.07 | 1.520 | 1.048 | 100.93 | 18.6 |
| 9.6 | 1.76 | 1.61 | 1.24 | 0.12 | -0.10 | 0.38 | 2.97 | 3.38 | 2.81 | -0.36 | -0.72 | 0.52 | 1.574 | 0.970 | 94.36 | 16.6 |
| 9.7 | 1.65 | 1.09 | 1.38 | 0.26 | 0.07 | 0.09 | 2.68 | 3.11 | 2.39 | -0.06 | -0.48 | 0.23 | 1.489 | 0.917 | 90.11 | 15.3 |
| 9.8 | 2.04 | 1.08 | 1.88 | 0.26 | -0.17 | 0.13 | 3.42 | 3.33 | 2.71 | -0.01 | -0.57 | 0.31 | 1.617 | 0.975 | 96.85 | 17.1 |
| 9.9 | 1.01 | 1.02 | 1.42 | 0.44 | 0.24 | 0.07 | 3.24 | 2.96 | 2.82 | 0.23 | -0.83 | 0.10 | 1.478 | 1.017 | 102.07 | 17.5 |
| 10.0 | 1.46 | 1.28 | 1.87 | 0.42 | 0.37 | 0.17 | 2.94 | 2.97 | 2.83 | 0.41 | -0.59 | 0.31 | 1.555 | 0.937 | 95.00 | 16.0 |
| 10.1 | 1.15 | 1.16 | 1.52 | 0.26 | 0.26 | -0.06 | 3.10 | 3.24 | 3.41 | 0.89 | -0.93 | 0.10 | 1.544 | 1.052 | 107.73 | 18.0 |
| 10.2 | 1.22 | 1.04 | 1.08 | -0.14 | 0.76 | 0.11 | 2.61 | 2.64 | 2.74 | 0.92 | -0.69 | 0.19 | 1.413 | 0.941 | 97.31 | 15.9 |
| 10.3 | 1.63 | 1.29 | 1.71 | -0.63 | 0.49 | -0.04 | 2.85 | 3.05 | 2.75 | 0.64 | -0.35 | 0.15 | 1.552 | 0.930 | 97.09 | 16.6 |
| 10.4 | 0.64 | 0.69 | 0.93 | -0.69 | 0.91 | 0.16 | 3.12 | 2.76 | 3.34 | 0.53 | -0.70 | 0.22 | 1.400 | 1.098 | 115.76 | 20.2 |
| 10.5 | 0.97 | 0.81 | 0.89 | -0.75 | 0.90 | -0.16 | 2.59 | 2.53 | 2.75 | 0.27 | -0.23 | 0.35 | 1.352 | 0.970 | 103.22 | 18.4 |
| 10.6 | 0.95 | 1.03 | 0.95 | -0.46 | 0.37 | -0.21 | 2.64 | 2.33 | 2.90 | -0.03 | -0.31 | 0.29 | 1.375 | 0.955 | 102.58 | 16.5 |
| 10.7 | 0.89 | 1.29 | 0.61 | -0.40 | 0.80 | -0.51 | 2.17 | 2.22 | 1.96 | 0.01 | -0.12 | -0.01 | 1.274 | 0.832 | 90.18 | 15.3 |
| 10.8 | 1.19 | 1.77 | 1.26 | -0.20 | 0.89 | -0.11 | 2.60 | 3.13 | 2.57 | -0.14 | -0.01 | -0.60 | 1.502 | 0.921 | 100.77 | 16.4 |
| 10.9 | 0.62 | 0.23 | 0.74 | -0.04 | 0.59 | 0.35 | 2.29 | 2.56 | 2.17 | 0.33 | 0.10 | 0.10 | 1.210 | 0.967 | 106.87 | 17.6 |
| 11.0 | 0.96 | 0.92 | 1.20 | -0.30 | 0.60 | 0.13 | 1.81 | 2.04 | 1.78 | 0.08 | -0.06 | 0.14 | 1.259 | 0.747 | 83.27 | 12.2 |
| 11.1 | 1.34 | 1.10 | 1.62 | -0.17 | 0.70 | -0.04 | 1.77 | 2.05 | 2.00 | 0.16 | 0.19 | 0.13 | 1.364 | 0.712 | 80.08 | 11.3 |
| 11.2 | 1.42 | 1.12 | 1.51 | -0.25 | 0.53 | 0.02 | 1.95 | 1.91 | 2.20 | 0.04 | 0.31 | -0.04 | 1.374 | 0.734 | 83.37 | 11.4 |
| 11.3 | 1.54 | 1.83 | 1.55 | -0.12 | 0.40 | 0.15 | 2.36 | 2.49 | 2.90 | 0.33 | 0.51 | 0.34 | 1.533 | 0.842 | 96.41 | 13.9 |
| 11.4 | 1.24 | 1.48 | 1.06 | -0.45 | 0.24 | -0.27 | 2.14 | 2.83 | 2.40 | 0.21 | 0.48 | 0.37 | 1.417 | 0.867 | 100.13 | 14.3 |
| 11.5 | 1.41 | 1.68 | 1.17 | -0.27 | 0.12 | -0.32 | 2.18 | 2.95 | 2.04 | -0.07 | 0.36 | -0.12 | 1.450 | 0.824 | 96.06 | 13.2 |
| 11.6 | 1.14 | -0.10 | 1.19 | -0.13 | 0.05 | -0.02 | 2.07 | 3.86 | 2.10 | 0.21 | 0.41 | -0.10 | 1.327 | 1.009 | 118.61 | 17.2 |
| 11.7 | 1.60 | -0.11 | 1.54 | -0.13 | -0.08 | -0.07 | 1.80 | 1.86 | 1.90 | 0.14 | 0.31 | -0.03 | 1.248 | 0.743 | 88.06 | 13.4 |
| 11.8 | 1.58 | 0.52 | 1.51 | -0.31 | -0.13 | -0.14 | 2.41 | 2.06 | 2.53 | 0.37 | 0.19 | -0.11 | 1.384 | 0.843 | 100.77 | 13.9 |
| 11.9 | 1.37 | 0.34 | 1.25 | -0.39 | -0.12 | -0.02 | 1.85 | 1.76 | 1.74 | 0.15 | 0.04 | -0.17 | 1.231 | 0.725 | 87.42 | 11.7 |
| 12.0 | 1.63 | 0.61 | 1.94 | -0.34 | -0.08 | 0.14 | 2.38 | 1.46 | 2.01 | 0.21 | -0.15 | -0.21 | 1.378 | 0.708 | 86.07 | 11.1 |
| 12.1 | 1.84 | 0.82 | 2.11 | -0.36 | 0.08 | 0.25 | 2.39 | 1.43 | 2.75 | 0.19 | -0.08 | -0.06 | 1.466 | 0.747 | 91.65 | 12.0 |
| 12.2 | 1.34 | 1.07 | 1.39 | -0.57 | 0.11 | 0.13 | 2.14 | 1.09 | 2.62 | 0.22 | 0.19 | 0.24 | 1.340 | 0.727 | 89.94 | 10.8 |
| 12.3 | 1.98 | 1.43 | 1.33 | -0.74 | 0.14 | -0.07 | 2.44 | 1.72 | 2.79 | 0.02 | 0.25 | 0.15 | 1.480 | 0.781 | 97.38 | 13.0 |
| 12.4 | 1.04 | 1.15 | 0.67 | -0.50 | -0.48 | -0.06 | 2.50 | 1.55 | 2.66 | -0.15 | 0.47 | 0.18 | 1.301 | 0.860 | 108.03 | 14.1 |
| 12.5 | 1.74 | 1.38 | 1.36 | -0.45 | -0.64 | -0.22 | 2.25 | 1.49 | 2.01 | -0.27 | -0.20 | 0.12 | 1.400 | 0.685 | 86.74 | 10.9 |
| 12.6 | 1.16 | 1.43 | 1.45 | -0.17 | -0.14 | -0.24 | 3.36 | 1.56 | 2.90 | -0.22 | -0.54 | -0.05 | 1.462 | 0.890 | 113.63 | 14.3 |
| 12.7 | 0.49 | 1.68 | 0.78 | -0.31 | 0.02 | -0.13 | 2.33 | 1.23 | 2.56 | -0.03 | -0.45 | -0.11 | 1.274 | 0.801 | 103.06 | 13.1 |
| 12.8 | 1.13 | 2.24 | 1.04 | -0.37 | 0.23 | -0.05 | 1.94 | 1.68 | 2.20 | -0.18 | -0.32 | -0.08 | 1.397 | 0.695 | 90.12 | 11.2 |
| 12.9 | 0.98 | 1.77 | 0.87 | -0.26 | 0.16 | -0.09 | 2.24 | 2.04 | 2.23 | -0.10 | -0.02 | -0.10 | 1.358 | 0.800 | 104.57 | 12.9 |
| 13.0 | 0.80 | 1.86 | 0.87 | -0.46 | -0.11 | -0.02 | 1.85 | 2.14 | 1.85 | -0.15 | -0.08 | -0.11 | 1.313 | 0.741 | 97.64 | 11.9 |
| 13.1 | 1.10 | 1.62 | 1.15 | -0.20 | -0.12 | -0.13 | 1.90 | 2.27 | 2.03 | -0.27 | -0.15 | 0.01 | 1.365 | 0.757 | 100.50 | 11.6 |
| 13.2 | 1.36 | 1.71 | 1.38 | -0.39 | -0.05 | -0.22 | 2.03 | 2.01 | 2.14 | -0.19 | -0.34 | -0.21 | 1.418 | 0.727 | 97.20 | 11.2 |
| 13.3 | 1.26 | 1.66 | 1.36 | -0.35 | 0.28 | -0.12 | 2.01 | 2.37 | 2.31 | -0.39 | -0.24 | -0.34 | 1.427 | 0.781 | 105.27 | 12.3 |
| 13.4 | 1.29 | 1.69 | 1.18 | -0.18 | 0.12 | 0.08 | 2.29 | 2.59 | 2.41 | -0.48 | 0.04 | -0.39 | 1.448 | 0.840 | 114.13 | 13.5 |
| 13.5 | 1.18 | 1.22 | 1.06 | 0.01 | 0.03 | 0.25 | 1.92 | 2.40 | 2.18 | -0.36 | -0.11 | -0.28 | 1.343 | 0.806 | 110.35 | 12.5 |
| 13.6 | 1.40 | 1.41 | 1.21 | -0.01 | 0.05 | 0.23 | 2.06 | 2.18 | 2.14 | -0.35 | 0.00 | -0.13 | 1.388 | 0.766 | 105.59 | 11.8 |
| 13.7 | 1.53 | 1.65 | 1.49 | 0.01 | -0.23 | 0.08 | 2.13 | 2.54 | 2.45 | -0.27 | -0.15 | -0.24 | 1.483 | 0.800 | 111.09 | 12.8 |
| 13.8 | 1.39 | 1.24 | 1.00 | -0.01 | 0.04 | 0.28 | 2.24 | 2.67 | 2.44 | -0.37 | -0.33 | -0.25 | 1.404 | 0.872 | 121.97 | 14.2 |
| 13.9 | 1.53 | 1.19 | 0.98 | 0.07 | 0.17 | 0.36 | 2.24 | 2.56 | 2.25 | -0.49 | -0.17 | -0.09 | 1.394 | 0.843 | 118.75 | 13.8 |
| 14.0 | 1.46 | 0.94 | 1.05 | 0.37 | 0.00 | 0.41 | 2.60 | 2.53 | 2.24 | -0.33 | -0.18 | -0.04 | 1.389 | 0.884 | 125.43 | 14.8 |
| 14.1 | 1.29 | 1.16 | 1.38 | 0.43 | 0.03 | 0.26 | 2.73 | 2.50 | 2.22 | -0.10 | -0.29 | 0.12 | 1.426 | 0.870 | 124.38 | 14.3 |
| 14.2 | 0.95 | 0.93 | 1.14 | 0.19 | 0.13 | 0.28 | 2.47 | 2.34 | 2.30 | -0.01 | -0.23 | 0.08 | 1.338 | 0.886 | 127.49 | 14.6 |
| 14.3 | 0.98 | 1.02 | 1.14 | 0.17 | 0.21 | 0.27 | 2.33 | 2.23 | 2.32 | -0.05 | -0.29 | 0.09 | 1.336 | 0.859 | 124.43 | 13.9 |
| 14.4 | 0.95 | 0.96 | 1.14 | 0.18 | 0.21 | 0.32 | 2.66 | 2.56 | 2.61 | -0.02 | -0.22 | 0.29 | 1.382 | 0.945 | 137.88 | 16.0 |
| 14.5 | 0.73 | 0.70 | 0.97 | 0.16 | 0.38 | 0.24 | 2.12 | 2.27 | 2.34 | -0.01 | -0.17 | 0.27 | 1.262 | 0.890 | 130.76 | 14.9 |
| 14.6 | 1.05 | 0.91 | 1.25 | 0.27 | 0.25 | 0.13 | 2.16 | 2.03 | 2.26 | -0.01 | 0.11 | 0.36 | 1.317 | 0.817 | 120.86 | 12.9 |
| 14.7 | 1.15 | 1.08 | 1.39 | 0.32 | 0.07 | 0.10 | 2.53 | 2.43 | 3.04 | 0.17 | 0.10 | 0.33 | 1.438 | 0.926 | 138.02 | 15.5 |
| 14.8 | 0.72 | 0.54 | 0.16 | 0.03 | -0.19 | -0.37 | 2.46 | 2.35 | 2.72 | 0.13 | -0.01 | 0.15 | 1.231 | 1.020 | 153.05 | 18.4 |
| 14.9 | 1.05 | 0.98 | 0.91 | 0.25 | -0.21 | 0.06 | 2.76 | 2.36 | 2.75 | 0.29 | -0.28 | -0.09 | 1.375 | 0.953 | 143.98 | 16.1 |
| 15.0 | 0.29 | 0.55 | 0.23 | -0.10 | -0.01 | 0.03 | 2.34 | 2.38 | 2.46 | 0.25 | -0.23 | 0.10 | 1.179 | 1.016 | 154.53 | 18.4 |
| 15.5 | 0.40 | 0.06 | 0.02 | 0.19 | 0.53 | -0.23 | 1.98 | 2.29 | 1.94 | 0.14 | -0.10 | 0.10 | 1.058 | 0.979 | 153.77 | 19.3 |
| 16.0 | 0.74 | 0.71 | 0.46 | -0.22 | 0.35 | -0.14 | 2.09 | 2.06 | 1.68 | -0.07 | -0.01 | 0.12 | 1.157 | 0.838 | 135.97 | 14.1 |
| 16.5 | 0.42 | 0.53 | 0.53 | -0.09 | 0.37 | 0.02 | 2.11 | 1.82 | 2.03 | -0.15 | -0.08 | 0.04 | 1.127 | 0.882 | 147.43 | 15.2 |
| 17.0 | 0.48 | 0.66 | 0.31 | 0.02 | 0.16 | -0.10 | 1.78 | 1.77 | 1.57 | -0.04 | 0.10 | 0.01 | 1.063 | 0.804 | 138.56 | 13.6 |
| 17.5 | 0.37 | 0.50 | 0.36 | -0.10 | 0.06 | 0.04 | 1.77 | 1.83 | 1.68 | -0.02 | 0.06 | 0.03 | 1.053 | 0.837 | 148.41 | 14.4 |
| 18.0 | 0.41 | 0.65 | 0.41 | -0.09 | 0.02 | -0.02 | 1.71 | 1.70 | 1.50 | 0.05 | 0.22 | 0.02 | 1.048 | 0.781 | 142.42 | 12.8 |
| 18.5 | 0.26 | 0.47 | 0.54 | -0.13 | 0.03 | -0.11 | 1.71 | 2.01 | 1.62 | -0.05 | 0.07 | 0.02 | 1.061 | 0.837 | 156.96 | 14.3 |
| 19.0 | 0.08 | 0.38 | 0.18 | -0.09 | 0.06 | -0.05 | 1.56 | 1.79 | 1.58 | -0.02 | 0.05 | 0.01 | 0.968 | 0.850 | 163.65 | 16.0 |
| 19.5 | 0.16 | 0.00 | 0.30 | -0.04 | 0.13 | -0.08 | 1.41 | 1.68 | 1.50 | -0.01 | 0.06 | -0.07 | 0.920 | 0.832 | 164.40 | 16.1 |
| 20.0 | 0.19 | -0.03 | 0.15 | -0.05 | 0.15 | 0.06 | 1.47 | 1.52 | 1.57 | -0.03 | 0.03 | 0.00 | 0.902 | 0.844 | 171.07 | 16.9 |
| 20.5 | -0.01 | -0.12 | 0.06 | 0.01 | -0.01 | -0.06 | 1.32 | 1.26 | 1.31 | -0.01 | 0.03 | -0.02 | 0.799 | 0.813 | 168.91 | 18.1 |
| 21.0 | 0.06 | 0.01 | -0.02 | -0.03 | -0.01 | 0.00 | 1.23 | 1.20 | 1.30 | -0.05 | 0.03 | 0.01 | 0.794 | 0.784 | 166.83 | 17.2 |
| 21.5 | -0.03 | -0.04 | 0.06 | -0.05 | 0.06 | 0.00 | 1.07 | 1.07 | 1.15 | -0.03 | 0.04 | -0.04 | 0.740 | 0.743 | 161.96 | 17.5 |
| 22.0 | 0.15 | 0.08 | 0.10 | -0.05 | -0.02 | 0.03 | 1.06 | 0.98 | 1.01 | -0.05 | 0.06 | -0.01 | 0.753 | 0.676 | 150.71 | 14.7 |
| 22.5 | 0.07 | 0.09 | -0.01 | -0.02 | -0.02 | 0.02 | 0.95 | 0.92 | 1.02 | -0.02 | 0.07 | 0.05 | 0.711 | 0.677 | 154.47 | 16.0 |
| 23.0 | 0.16 | -0.03 | 0.10 | -0.05 | 0.02 | -0.05 | 0.97 | 0.93 | 0.94 | -0.04 | 0.10 | 0.01 | 0.716 | 0.661 | 154.04 | 15.5 |
| 23.5 | 0.07 | -0.06 | 0.02 | 0.02 | -0.09 | -0.04 | 0.93 | 0.77 | 0.92 | -0.04 | 0.04 | 0.03 | 0.664 | 0.657 | 156.38 | 17.2 |
| 24.0 | 0.08 | 0.01 | 0.00 | 0.01 | -0.03 | -0.05 | 0.78 | 0.78 | 0.80 | -0.05 | 0.00 | -0.02 | 0.641 | 0.614 | 149.41 | 16.6 |
| 24.5 | 0.06 | 0.02 | 0.01 | 0.01 | 0.00 | -0.05 | 0.70 | 0.64 | 0.66 | -0.04 | 0.00 | -0.01 | 0.592 | 0.564 | 140.07 | 17.1 |
| 25.0 | 0.13 | 0.06 | 0.08 | 0.06 | -0.02 | -0.03 | 0.72 | 0.64 | 0.62 | -0.03 | 0.01 | -0.04 | 0.615 | 0.537 | 136.11 | 15.2 |

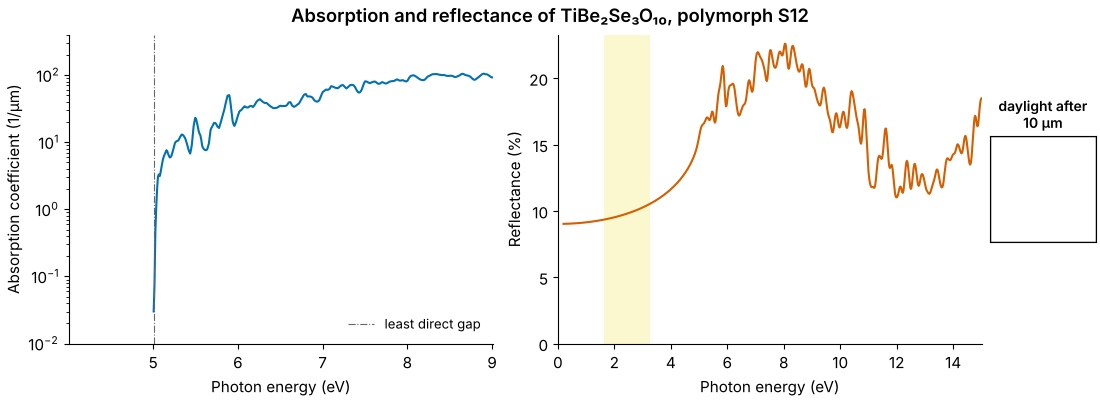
The absorption coefficient of the mean permittivity (left), and the reflectance face on as a mean over polarisations, smoothed by 0.05 eV (middle), moved up by 1.18 eV to HSE06's gap. Yellow marks the visible range. The square is the colour of daylight after 10 µm of the crystal, with no loss to reflection.

Daylight that has passed 10 µm of the crystal has the CIELAB coordinates L* 100, a* 0, b* 0, which is colourless. With no shift it has L* 100, a* 0, b* 0, which is colourless. Daylight and the eye are the CIE's standards, D65 and the observer of 1931.

These are the most prominent peaks of the mean ε₂ between bands below 15 eV, after smoothing by 0.1 eV. The shares are those of the transitions within 0.25 eV of each, by the shells on which they start and end.

| Energy (eV) | ε₂ | Largest shares |
| --- | --- | --- |
| 8.04 | 4.47 | O p → Ti d 25%, O p → O p 23% and O p → Se p 22% |
| 11.50 | 2.46 | O p → Ti d 22%, O p → O p 18% and O p → Se p 15% |

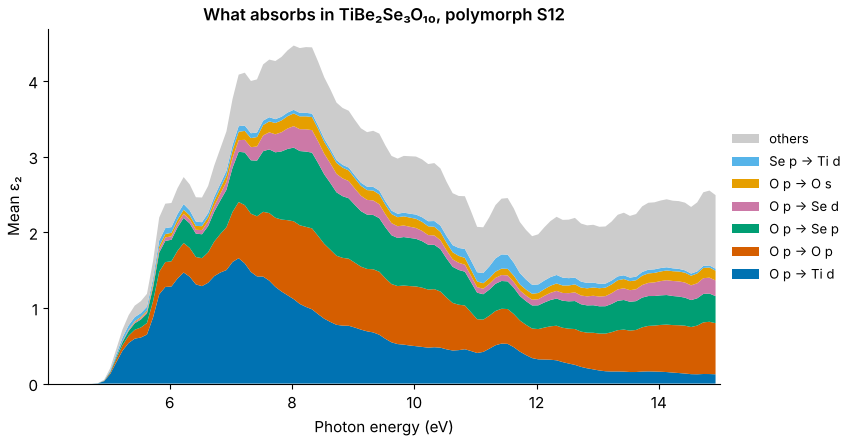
The mean ε₂, moved up by 1.18 eV to HSE06's gap, smoothed by 0.1 eV and split by the shells on which its transitions start and end. The shares are those at the coarser mesh's points, by the states' weights in the atoms' spheres.

#### Energy loss and films

A fast electron loses energy in proportion to −Im(1/ε), which peaks at a plasmon, where ε₁ passes through zero. A peak at which ε₁ stays far from zero comes from transitions between bands, and the main plasmon can lie above the range shown. Local fields, which are left out, move such peaks, and transitions above 30 eV count here only by their static part. The curve is highest near the end of its range, and isn't reliable there, since local fields can damp such a rise strongly and the calculated bands are running out.

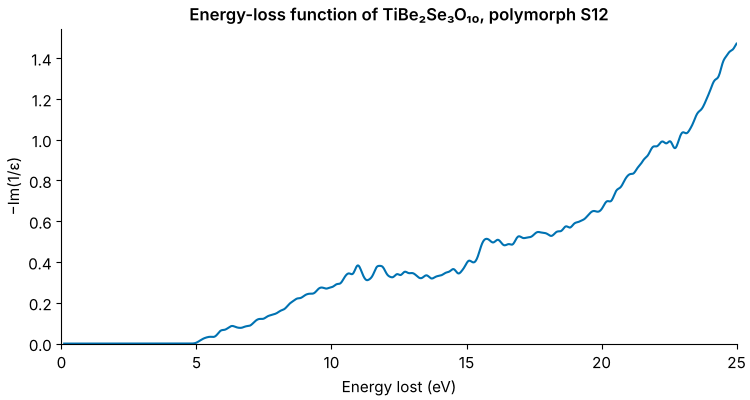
The loss function of the mean permittivity, as fast electrons would see it at small angles, moved up by 1.18 eV to HSE06's gap, smoothed by 0.1 eV.

A free-standing film of thickness d passes the share |(1 − r²) e^(iδ) / (1 − r² e^(2iδ))|² of the light, with r = (√ε − 1)/(√ε + 1) and δ = 2π √ε d/λ. The table gives it in %, for the mean permittivity.

| Wavelength (nm) | 50 nm | 200 nm | 1000 nm |
| --- | --- | --- | --- |
| 193 | 14.6 | 0.1 | 0.0 |
| 248 | 95.9 | 65.2 | 54.7 |
| 355 | 65.5 | 80.5 | 88.6 |
| 405 | 66.1 | 97.1 | 69.0 |
| 486 | 69.7 | 68.6 | 94.5 |
| 589 | 74.8 | 77.5 | 68.8 |
| 656 | 77.8 | 91.1 | 82.1 |
| 1064 | 89.1 | 77.7 | 69.2 |
| 1550 | 94.3 | 69.5 | 71.3 |
| 2500 | 97.7 | 77.9 | 69.6 |

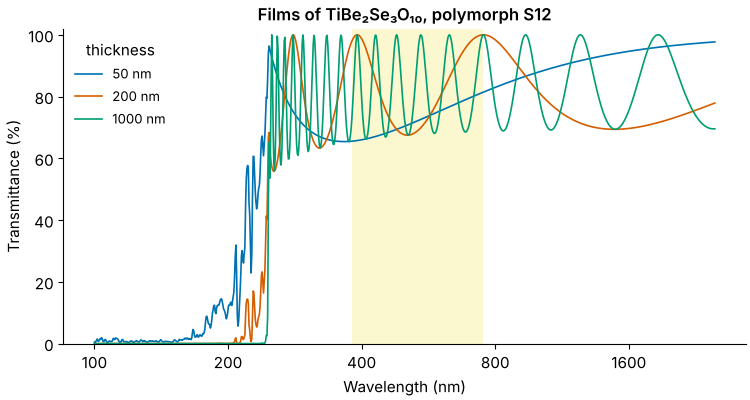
The transmittance of free-standing films of fine grains, with their interference fringes, moved up by 1.18 eV to HSE06's gap. Yellow marks the visible range.

#### Refractive index

Under the gap the principal indices are the roots of the tensor's eigenvalues, and the birefringence is the greatest less the least. The lattice's part, which lowers the index in the infrared, is left out.

| Wavelength (nm) | Least | Middle | Greatest | Mean | Birefringence |
| --- | --- | --- | --- | --- | --- |
| 355 | 1.902 | 2.016 | 2.023 | 1.980 | 0.121 |
| 405 | 1.872 | 1.981 | 1.986 | 1.946 | 0.114 |
| 486 | 1.846 | 1.947 | 1.955 | 1.916 | 0.109 |
| 589 | 1.828 | 1.925 | 1.935 | 1.896 | 0.106 |
| 656 | 1.822 | 1.917 | 1.927 | 1.888 | 0.105 |
| 1064 | 1.805 | 1.896 | 1.907 | 1.869 | 0.103 |
| 1550 | 1.800 | 1.889 | 1.901 | 1.863 | 0.102 |
| 2500 | 1.797 | 1.886 | 1.898 | 1.860 | 0.101 |
| 5000 | 1.796 | 1.884 | 1.897 | 1.859 | 0.101 |

The Abbe number is (n₅₈₉ − 1)/(n₄₈₆ − n₆₅₆) = 0.8962/0.02767 = 32. Infrared phonons and excitons, which are missing, would both lower it.

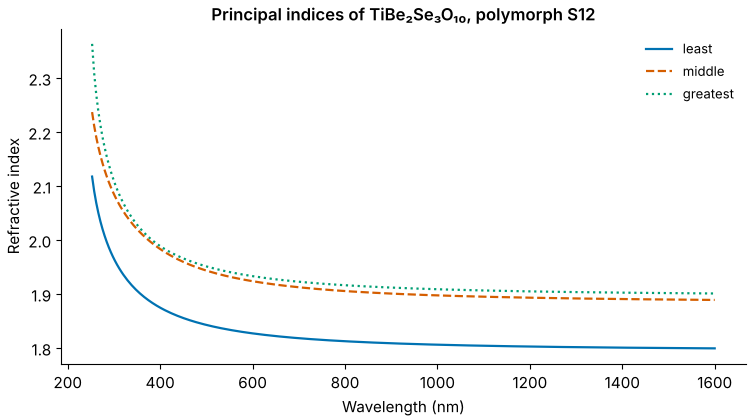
The three principal refractive indices where the crystal doesn't absorb by direct transitions, moved up by 1.18 eV to HSE06's gap. The lattice's part is left out.

Up to 3.75 eV the mean permittivity fits Sellmeier's form n² = 1.9995 + 1.4565 λ²/(λ² − 0.03071), with λ in µm, and misses by 3.4e-04 as a root mean square. From it come the group index, n − λ dn/dλ, and the dispersion of the group velocity, λ³/(2πc²) d²n/dλ². The lattice's part, which turns the dispersion negative in the infrared, is left out.

| Wavelength (nm) | Index | Group index | Dispersion (fs²/mm) |
| --- | --- | --- | --- |
| 355 | 1.981 | 2.294 | 813 |
| 405 | 1.947 | 2.159 | 580 |
| 486 | 1.917 | 2.047 | 396 |
| 589 | 1.897 | 1.978 | 285 |
| 656 | 1.889 | 1.953 | 243 |
| 1064 | 1.870 | 1.892 | 130 |
| 1550 | 1.864 | 1.874 | 86 |
| 2500 | 1.861 | 1.865 | 52 |

#### Excitons

The gap is indirect, so this is the exciton between the two band edges, and not the one that light makes directly. The band structure's run gave the edges' curvatures along x, y and z, as inverse masses in units of the free electron's: 0.451, 0.346, 0.010 for holes and 0.189, 0.462, 0.252 for electrons. Their means are 0.269 and 0.301, so the reduced mass is μ = 1/(0.269 + 0.301) = 1.754. With the electronic permittivity ε = 3.46, the hydrogen model binds an exciton by 13.606 eV × μ/ε² = 1999 meV, at a radius of 0.529 Å × ε/μ = 1.0 Å. That radius is under 8 Å, the least at which the model is trusted here, so the number only says that the exciton is tightly bound.

#### Error bars

Each value was found again from the coarser mesh's spectrum, and with the gap raised by its own error bar. Its error bar is the root of the sum of the two changes' squares. That covers the sampling of the Brillouin zone alone. The last column has each value with r²SCAN+rVV10's own gap, and so shows how much it hangs on the functional. Neither covers excitons, local fields or the lattice's motion.

|  | Finer mesh | Coarser mesh | Gap raised by its error bar | ± | With no shift |
| --- | --- | --- | --- | --- | --- |
| Mean electronic permittivity after the shift | 3.456 | 3.455 | 3.453 | 0.002 | 3.799 |
| Least principal permittivity | 3.223 | 3.221 | 3.221 | 0.002 | 3.521 |
| Greatest principal permittivity | 3.595 | 3.595 | 3.593 | 0.002 | 3.958 |
| Mean index at 589 nm | 1.8962 | 1.8960 | 1.8955 | 0.0007 | 2.0115 |
| Birefringence at 589 nm without local fields | 0.1062 | 0.1065 | 0.1061 | 0.0003 | 0.1229 |
| Abbe number | 32.4 | 32.4 | 32.5 | 0.1 | 20.3 |
| Energy at which absorption first reaches 1 per µm (eV) | 5.035 | 5.041 | 5.043 | 0.010 | 3.862 |
| Absorption 0.5 eV above the least direct gap (1/µm) | 22.35 | 22.29 | 21.36 | 0.99 | 17.36 |
| Absorption 1 eV above the least direct gap (1/µm) | 26.18 | 24.87 | 26.34 | 1.32 | 20.92 |
| Reflectance at 589 nm (%) | 9.58 | 9.57 | 9.57 | 0.01 | 11.28 |

The error bar of HSE06's gaps is the 0.0089 eV between its two meshes, and covers the mesh alone.

#### Limits

The least gap is 0.10 eV under the least direct one, and absorption between the two, which needs a phonon, is left out.

The shift rests on HSE06. Another hybrid can give another gap, which the error bars don't cover.

The exciton's radius is too small for the hydrogen model, so its binding is only a rough size.

Local fields differ between the axes, so they can change the birefringence by far more than its error bar here. A self-consistent response to a field includes them, and this spectrum doesn't.



Further known sources of error: the limited number of empty bands.

## Carrier masses of TiBe2Se3O10 (S12)

The bands are VASP's, in r²SCAN, with a Hubbard U where the polymorph has one.

The values are those of state S12, which stands for the polymorph.

### The bands

The cell, in Å, is the one relaxed in r²SCAN+rVV10, with 16 atoms. Tensors below are in its Cartesian frame, directions in square brackets are the nearest short multiples of its vectors, within 8°, and k-points are fractions of its reciprocal vectors.

```
    4.6255     0.0114    -0.0216
   -0.8418     6.5796     0.0266
   -2.3253    -1.8852     6.6716
```

The density was found in r²SCAN with spin–orbit coupling, in VASP, with plane waves to 500 eV on a 6×4×4 mesh. rVV10, which serves the forces, is left out.

VASP printed these iterations, with the energy, its change and the residuals:

```
       N       E                     dE             d eps       ncg     rms          rms(c)
DAV:   1    -0.155526861659E+03   -0.15553E+03   -0.25166E+00 41073   0.178E+01    0.271E+00
DAV:   2    -0.155374400712E+03    0.15246E+00   -0.27451E-01 44696   0.757E+00    0.116E+00
DAV:   3    -0.155356839689E+03    0.17561E-01   -0.10443E-01 45696   0.327E+00    0.701E-01
DAV:   4    -0.155355771369E+03    0.10683E-02   -0.14782E-02 44872   0.172E+00    0.476E-01
DAV:   5    -0.155354531043E+03    0.12403E-02   -0.12113E-02 45960   0.130E+00    0.252E-01
DAV:   6    -0.155353803252E+03    0.72779E-03   -0.35356E-03 44840   0.802E-01    0.812E-02
DAV:   7    -0.155353872377E+03   -0.69125E-04   -0.32566E-04 36489   0.169E-01    0.403E-02
DAV:   8    -0.155353877214E+03   -0.48375E-05   -0.89047E-05 26856   0.162E-01    0.239E-02
DAV:   9    -0.155353880969E+03   -0.37543E-05   -0.31116E-05 16058   0.930E-02    0.102E-02
DAV:  10    -0.155353880718E+03    0.25006E-06   -0.18979E-05 14792   0.958E-02
   1 F= -.15535388E+03 E0= -.15535388E+03  d E =-.356668E-56  mag=    -0.0000     0.0000    -0.0000
```

Transport needs the bands' slopes within a few kT of each edge, which a uniform mesh smooths over where a valley is narrow. So the levels were found on a 10×6×6 mesh. No band bends sharply enough near an edge to need a finer spacing there. The mesh has 184 distinct k-points. 16 valence and 8 conduction bands come within 1.2 eV of the edges, and BoltzTraP2 fitted each by a Fourier series that reaches 79 Å in real space. The density, the levels and the fit took 9407 s on 16 CPUs (AMD EPYC).

These are the levels in eV that VASP returned at the 160 k-points that come nearest to either edge, with the nearest first. V1 is the highest valence level and C1 the lowest conduction level.

| k | V3 | V2 | V1 | C1 | C2 | C3 |
| --- | --- | --- | --- | --- | --- | --- |
| (0, 0.5, 0) | 1.4661 | 1.6125 | 1.6125 | 5.4883 | 5.4883 | 5.9579 |
| (0.5, 0.5, 0) | 1.3451 | 1.7560 | 1.7560 | 5.5866 | 5.5866 | 6.0386 |
| (0.5, 0.5, 0.5) | 1.3849 | 1.7554 | 1.7554 | 5.5911 | 5.5911 | 6.0272 |
| (0.5, 0.5, 0.167) | 1.3578 | 1.7544 | 1.7552 | 5.5853 | 5.5896 | 6.0277 |
| (0.5, 0.5, 0.333) | 1.3853 | 1.7535 | 1.7545 | 5.5875 | 5.5919 | 6.0215 |
| (0.1, 0.5, −0.167) | 1.4278 | 1.6184 | 1.6252 | 5.4960 | 5.4984 | 5.9412 |
| (0.4, 0.5, 0.333) | 1.3993 | 1.7405 | 1.7431 | 5.5788 | 5.5810 | 5.9995 |
| (0, 0.5, 0.167) | 1.4500 | 1.6079 | 1.6141 | 5.5058 | 5.5124 | 5.9141 |
| (0.1, 0.5, 0) | 1.4689 | 1.5937 | 1.5963 | 5.5064 | 5.5127 | 5.9573 |
| (0.4, 0.5, 0.167) | 1.3729 | 1.7355 | 1.7389 | 5.5845 | 5.5874 | 6.0143 |
| (0.4, 0.5, 0.5) | 1.3966 | 1.7276 | 1.7300 | 5.5787 | 5.5797 | 6.0033 |
| (0.5, 0.333, 0) | 1.3784 | 1.7249 | 1.7277 | 5.6209 | 5.6272 | 6.0060 |
| (0.4, −0.333, 0.167) | 1.3843 | 1.7214 | 1.7249 | 5.6244 | 5.6296 | 5.9805 |
| (0.2, 0.5, −0.167) | 1.4133 | 1.6086 | 1.6137 | 5.5229 | 5.5282 | 5.9795 |
| (0.1, 0.5, −0.333) | 1.3604 | 1.6201 | 1.6247 | 5.5230 | 5.5276 | 5.8964 |
| (0.2, 0.5, −0.333) | 1.3642 | 1.6243 | 1.6288 | 5.5232 | 5.5260 | 5.9393 |
| (0.5, 0.333, 0.167) | 1.3733 | 1.7189 | 1.7210 | 5.6160 | 5.6180 | 6.0141 |
| (0, 0.333, 0.167) | 1.4300 | 1.5632 | 1.5687 | 5.5281 | 5.5361 | 5.9165 |
| (0.5, 0.333, −0.167) | 1.3922 | 1.7169 | 1.7192 | 5.6262 | 5.6345 | 5.9944 |
| (0.4, 0.5, 0) | 1.3713 | 1.7145 | 1.7186 | 5.5874 | 5.5945 | 6.0253 |
| (0.1, 0.333, 0) | 1.4233 | 1.5443 | 1.5468 | 5.5295 | 5.5379 | 5.9300 |
| (0, 0.333, 0) | 1.4238 | 1.5695 | 1.5712 | 5.5296 | 5.5387 | 5.9264 |
| (0.4, −0.333, 0) | 1.3931 | 1.7109 | 1.7153 | 5.6224 | 5.6266 | 5.9983 |
| (0.5, 0.333, 0.333) | 1.3987 | 1.7086 | 1.7107 | 5.6131 | 5.6166 | 6.0047 |
| (0.5, 0.333, −0.333) | 1.4001 | 1.7068 | 1.7103 | 5.6274 | 5.6333 | 5.9956 |
| (0.4, 0.5, −0.333) | 1.3783 | 1.7063 | 1.7094 | 5.5823 | 5.5869 | 6.0245 |
| (0.5, 0.333, 0.5) | 1.4035 | 1.7052 | 1.7091 | 5.6199 | 5.6235 | 5.9952 |
| (0.1, 0.333, −0.167) | 1.3762 | 1.5565 | 1.5609 | 5.5388 | 5.5474 | 5.8978 |
| (0.1, −0.333, −0.167) | 1.4328 | 1.5702 | 1.5757 | 5.5396 | 5.5475 | 5.9474 |
| (0.1, 0.5, 0.167) | 1.4657 | 1.5797 | 1.5874 | 5.5416 | 5.5537 | 5.9125 |
| (0.2, 0.333, −0.167) | 1.3899 | 1.5387 | 1.5432 | 5.5447 | 5.5531 | 5.9266 |
| (0.4, −0.333, 0.333) | 1.3886 | 1.7001 | 1.7023 | 5.6267 | 5.6327 | 5.9794 |
| (0, 0.5, 0.333) | 1.3797 | 1.6106 | 1.6154 | 5.5457 | 5.5535 | 5.8781 |
| (0.1, −0.333, −0.333) | 1.4037 | 1.5500 | 1.5534 | 5.5461 | 5.5542 | 5.8988 |
| (0.4, 0.5, −0.167) | 1.3811 | 1.6970 | 1.7011 | 5.5862 | 5.5944 | 6.0268 |
| (0.2, 0.5, 0) | 1.4582 | 1.5758 | 1.5765 | 5.5486 | 5.5600 | 5.9699 |
| (0.3, 0.5, −0.333) | 1.3855 | 1.6483 | 1.6505 | 5.5524 | 5.5560 | 5.9890 |
| (0.2, 0.5, 0.5) | 1.3625 | 1.6233 | 1.6256 | 5.5526 | 5.5555 | 5.9192 |
| (0.4, 0.333, 0.333) | 1.4087 | 1.6895 | 1.6940 | 5.6060 | 5.6098 | 5.9885 |
| (0.1, 0.333, 0.167) | 1.4310 | 1.5374 | 1.5443 | 5.5545 | 5.5684 | 5.9069 |
| (0, 0.333, 0.333) | 1.3953 | 1.5541 | 1.5594 | 5.5563 | 5.5707 | 5.8693 |
| (0.3, 0.5, 0.5) | 1.3985 | 1.6675 | 1.6703 | 5.5577 | 5.5597 | 5.9633 |
| (0.4, 0.333, 0.5) | 1.4166 | 1.6835 | 1.6887 | 5.5987 | 5.6012 | 5.9705 |
| (0.2, 0.333, −0.333) | 1.3339 | 1.5725 | 1.5748 | 5.5614 | 5.5691 | 5.9015 |
| (0.1, 0.5, 0.5) | 1.3193 | 1.6129 | 1.6146 | 5.5622 | 5.5648 | 5.8859 |
| (0.4, 0.333, 0.167) | 1.3820 | 1.6801 | 1.6853 | 5.6150 | 5.6242 | 6.0048 |
| (0.2, 0.333, 0) | 1.4587 | 1.4827 | 1.4870 | 5.5633 | 5.5755 | 5.9456 |
| (0.4, −0.333, −0.167) | 1.4040 | 1.6808 | 1.6840 | 5.6189 | 5.6265 | 6.0089 |
| (0.3, 0.5, −0.167) | 1.4005 | 1.6246 | 1.6273 | 5.5643 | 5.5729 | 6.0126 |
| (0.1, −0.333, 0) | 1.4367 | 1.5671 | 1.5689 | 5.5650 | 5.5769 | 5.9240 |
| (0, 0.333, −0.167) | 1.3947 | 1.5565 | 1.5598 | 5.5654 | 5.5752 | 5.8764 |
| (0.3, 0.5, 0.333) | 1.4116 | 1.6770 | 1.6814 | 5.5756 | 5.5798 | 5.9670 |
| (0.1, 0.5, 0.333) | 1.3914 | 1.6004 | 1.6065 | 5.5681 | 5.5784 | 5.8931 |
| (0, 0.5, 0.5) | 1.3037 | 1.6138 | 1.6138 | 5.5688 | 5.5688 | 5.8771 |
| (0.2, −0.333, −0.333) | 1.4155 | 1.5516 | 1.5557 | 5.5707 | 5.5770 | 5.9499 |
| (0.3, 0.333, −0.333) | 1.3927 | 1.6004 | 1.6041 | 5.5716 | 5.5777 | 5.9379 |
| (0.4, −0.333, 0.5) | 1.3825 | 1.6703 | 1.6740 | 5.6273 | 5.6318 | 5.9981 |
| (0.2, 0.5, 0.167) | 1.4474 | 1.5910 | 1.5978 | 5.5741 | 5.5880 | 5.9420 |
| (0.3, −0.333, 0.167) | 1.3836 | 1.6658 | 1.6724 | 5.6235 | 5.6295 | 5.9502 |
| (0.1, 0.333, −0.333) | 1.3067 | 1.5611 | 1.5647 | 5.5763 | 5.5859 | 5.8703 |
| (0.2, 0.5, 0.333) | 1.4078 | 1.6171 | 1.6227 | 5.5772 | 5.5859 | 5.9297 |
| (0.5, 0.167, 0.167) | 1.4113 | 1.6665 | 1.6701 | 5.6829 | 5.6897 | 5.9667 |
| (0.1, −0.333, 0.5) | 1.3377 | 1.5418 | 1.5450 | 5.5781 | 5.5888 | 5.8644 |
| (0.4, 0.333, −0.333) | 1.4076 | 1.6618 | 1.6680 | 5.6035 | 5.6093 | 5.9735 |
| (0.3, 0.333, −0.167) | 1.4044 | 1.5565 | 1.5609 | 5.5800 | 5.5900 | 5.9609 |
| (0.2, −0.333, −0.167) | 1.4368 | 1.5696 | 1.5730 | 5.5806 | 5.5908 | 5.9746 |
| (0.3, 0.5, 0) | 1.4122 | 1.6285 | 1.6335 | 5.5806 | 5.5925 | 5.9976 |
| (0.3, 0.5, 0.167) | 1.4091 | 1.6615 | 1.6668 | 5.5862 | 5.5958 | 5.9857 |
| (0.4, −0.167, 0) | 1.4076 | 1.6623 | 1.6662 | 5.6908 | 5.6950 | 5.9387 |
| (0.2, −0.333, 0.5) | 1.3652 | 1.5534 | 1.5562 | 5.5827 | 5.5897 | 5.9101 |
| (0.1, 0.333, 0.333) | 1.3803 | 1.5601 | 1.5676 | 5.5828 | 5.6042 | 5.8801 |
| (0.4, −0.333, −0.333) | 1.3946 | 1.6613 | 1.6646 | 5.6215 | 5.6284 | 6.0115 |
| (0.4, 0.333, 0) | 1.3778 | 1.6574 | 1.6635 | 5.6187 | 5.6310 | 5.9971 |
| (0.5, 0.167, 0) | 1.4153 | 1.6595 | 1.6629 | 5.6937 | 5.7038 | 5.9515 |
| (0, 0.333, 0.5) | 1.3288 | 1.5509 | 1.5550 | 5.5872 | 5.6038 | 5.8505 |
| (0.3, 0.333, 0.5) | 1.4022 | 1.6291 | 1.6341 | 5.5878 | 5.5942 | 5.9408 |
| (0.2, 0.333, 0.167) | 1.4203 | 1.5324 | 1.5394 | 5.5898 | 5.6092 | 5.9315 |
| (0.2, 0.333, 0.5) | 1.3504 | 1.5881 | 1.5934 | 5.5918 | 5.6050 | 5.9097 |
| (0.5, 0.167, 0.333) | 1.4166 | 1.6520 | 1.6554 | 5.6747 | 5.6765 | 5.9700 |
| (0.4, −0.167, 0.167) | 1.3943 | 1.6517 | 1.6544 | 5.7011 | 5.7077 | 5.9325 |
| (0.1, 0.333, 0.5) | 1.3158 | 1.5650 | 1.5703 | 5.5940 | 5.6123 | 5.8745 |
| (0.3, −0.333, 0.333) | 1.3746 | 1.6472 | 1.6523 | 5.6144 | 5.6201 | 5.9437 |
| (0, 0.333, −0.333) | 1.3208 | 1.5512 | 1.5560 | 5.5959 | 5.6053 | 5.8543 |
| (0.4, 0.333, −0.167) | 1.3932 | 1.6443 | 1.6507 | 5.6144 | 5.6247 | 5.9916 |
| (0.3, −0.333, 0) | 1.4108 | 1.6430 | 1.6494 | 5.6211 | 5.6322 | 5.9694 |
| (0.1, −0.333, 0.167) | 1.4093 | 1.5589 | 1.5639 | 5.5997 | 5.6106 | 5.8773 |
| (0.3, 0.333, 0) | 1.4108 | 1.5472 | 1.5535 | 5.6003 | 5.6153 | 5.9748 |
| (0.2, 0.333, 0.333) | 1.3835 | 1.5800 | 1.5873 | 5.6018 | 5.6224 | 5.9238 |
| (0.5, 0.167, 0.5) | 1.4156 | 1.6391 | 1.6446 | 5.6762 | 5.6801 | 5.9530 |
| (0.2, −0.333, 0) | 1.4314 | 1.5821 | 1.5857 | 5.6034 | 5.6174 | 5.9375 |
| (0.5, 0.167, −0.167) | 1.4189 | 1.6404 | 1.6437 | 5.6997 | 5.7075 | 5.9452 |
| (0.4, −0.167, −0.167) | 1.4239 | 1.6403 | 1.6427 | 5.6792 | 5.6834 | 5.9584 |
| (0.3, 0.333, 0.333) | 1.4121 | 1.6292 | 1.6351 | 5.6064 | 5.6189 | 5.9652 |
| (0.5, 0.167, −0.333) | 1.4120 | 1.6351 | 1.6406 | 5.6913 | 5.6964 | 5.9419 |
| (0.1, −0.333, 0.333) | 1.3455 | 1.5533 | 1.5598 | 5.6071 | 5.6140 | 5.8618 |
| (0.3, −0.333, 0.5) | 1.3803 | 1.6052 | 1.6090 | 5.6077 | 5.6132 | 5.9622 |
| (0.3, −0.333, −0.333) | 1.4031 | 1.5900 | 1.5946 | 5.6079 | 5.6147 | 5.9953 |
| (0.2, −0.333, 0.333) | 1.3627 | 1.5855 | 1.5921 | 5.6089 | 5.6146 | 5.8971 |
| (0.4, 0.167, 0.333) | 1.4113 | 1.6307 | 1.6379 | 5.6749 | 5.6852 | 5.9669 |
| (0.3, 0.333, 0.167) | 1.4070 | 1.5937 | 1.5999 | 5.6110 | 5.6280 | 5.9731 |
| (0, 0.167, 0.167) | 1.3428 | 1.5074 | 1.5084 | 5.6116 | 5.6217 | 5.8752 |
| (0.1, 0.167, 0) | 1.3363 | 1.5003 | 1.5033 | 5.6120 | 5.6213 | 5.8795 |
| (0.3, −0.333, −0.167) | 1.4266 | 1.6065 | 1.6111 | 5.6124 | 5.6236 | 5.9938 |
| (0.5, 0, 0.333) | 1.4143 | 1.6320 | 1.6340 | 5.7107 | 5.7155 | 5.9338 |
| (0.5, 0, 0.167) | 1.4186 | 1.6287 | 1.6306 | 5.7260 | 5.7316 | 5.9288 |
| (0.5, 0, 0.5) | 1.4130 | 1.6301 | 1.6301 | 5.7043 | 5.7043 | 5.9420 |
| (0, 0.167, 0.333) | 1.3282 | 1.4811 | 1.4860 | 5.6189 | 5.6323 | 5.8276 |
| (0.2, −0.333, 0.167) | 1.3984 | 1.5977 | 1.6047 | 5.6195 | 5.6295 | 5.9091 |
| (0.1, 0.167, 0.167) | 1.3232 | 1.5164 | 1.5188 | 5.6196 | 5.6308 | 5.8614 |
| (0.4, 0.167, 0.5) | 1.4133 | 1.6194 | 1.6275 | 5.6643 | 5.6688 | 5.9413 |
| (0.4, −0.167, 0.333) | 1.3836 | 1.6225 | 1.6259 | 5.7048 | 5.7104 | 5.9417 |
| (0.3, −0.167, 0.167) | 1.3563 | 1.6196 | 1.6251 | 5.6894 | 5.6944 | 5.8982 |
| (0.4, 0.167, 0.167) | 1.4061 | 1.6172 | 1.6248 | 5.6834 | 5.6984 | 5.9594 |
| (0.5, 0, 0) | 1.4246 | 1.6229 | 1.6229 | 5.7357 | 5.7357 | 5.9317 |
| (0.2, 0.167, −0.167) | 1.3935 | 1.4669 | 1.4712 | 5.6267 | 5.6350 | 5.8799 |
| (0, 0.167, 0) | 1.3436 | 1.4999 | 1.5013 | 5.6285 | 5.6388 | 5.8810 |
| (0.2, 0.167, 0) | 1.3738 | 1.4906 | 1.4935 | 5.6294 | 5.6397 | 5.8842 |
| (0.4, −0.167, −0.333) | 1.4133 | 1.6140 | 1.6168 | 5.6788 | 5.6862 | 5.9659 |
| (0.1, −0.167, −0.333) | 1.3659 | 1.4632 | 1.4649 | 5.6309 | 5.6405 | 5.8642 |
| (0.4, −0.167, 0.5) | 1.3852 | 1.6086 | 1.6137 | 5.6939 | 5.7010 | 5.9561 |
| (0.4, 0, 0.5) | 1.3965 | 1.6078 | 1.6128 | 5.7092 | 5.7166 | 5.9365 |
| (0.4, 0, 0.333) | 1.3951 | 1.6066 | 1.6121 | 5.7228 | 5.7331 | 5.9344 |
| (0, 0.167, 0.5) | 1.2665 | 1.4757 | 1.4817 | 5.6360 | 5.6598 | 5.8013 |
| (0.4, 0, 0) | 1.4074 | 1.6063 | 1.6108 | 5.7277 | 5.7298 | 5.9137 |
| (0.1, −0.167, 0.5) | 1.2817 | 1.4672 | 1.4696 | 5.6369 | 5.6508 | 5.8225 |
| (0.1, 0.167, −0.167) | 1.3262 | 1.4869 | 1.4904 | 5.6372 | 5.6460 | 5.8621 |
| (0.3, −0.167, 0) | 1.4025 | 1.6049 | 1.6103 | 5.6811 | 5.6881 | 5.9157 |
| (0.1, −0.167, −0.167) | 1.3933 | 1.4843 | 1.4856 | 5.6383 | 5.6500 | 5.9022 |
| (0.1, 0.167, 0.333) | 1.3054 | 1.5089 | 1.5162 | 5.6390 | 5.6620 | 5.8321 |
| (0.4, 0, −0.167) | 1.4196 | 1.6039 | 1.6083 | 5.7102 | 5.7125 | 5.9107 |
| (0.4, 0.167, −0.333) | 1.4172 | 1.5970 | 1.6064 | 5.6636 | 5.6683 | 5.9219 |
| (0.4, 0, 0.167) | 1.4028 | 1.6008 | 1.6056 | 5.7309 | 5.7380 | 5.9261 |
| (0.4, 0, −0.333) | 1.4144 | 1.6005 | 1.6049 | 5.7004 | 5.7032 | 5.9230 |
| (0.3, 0.167, −0.167) | 1.4285 | 1.4926 | 1.5044 | 5.6447 | 5.6529 | 5.8987 |
| (0.3, 0.167, −0.333) | 1.3937 | 1.5401 | 1.5509 | 5.6469 | 5.6541 | 5.9009 |
| (0.4, 0.167, 0) | 1.4131 | 1.5906 | 1.5988 | 5.6863 | 5.7000 | 5.9446 |
| (0.2, 0.167, 0.167) | 1.3323 | 1.5218 | 1.5262 | 5.6512 | 5.6692 | 5.8817 |
| (0.2, 0.167, −0.333) | 1.3202 | 1.5176 | 1.5263 | 5.6520 | 5.6647 | 5.8770 |
| (0.1, 0.167, 0.5) | 1.2600 | 1.5067 | 1.5150 | 5.6532 | 5.6831 | 5.8287 |
| (0.1, −0.167, 0.333) | 1.2556 | 1.5085 | 1.5130 | 5.6545 | 5.6690 | 5.8119 |
| (0.1, −0.167, 0) | 1.3821 | 1.4949 | 1.4979 | 5.6554 | 5.6680 | 5.8799 |
| (0.4, 0.167, −0.167) | 1.4181 | 1.5828 | 1.5920 | 5.6779 | 5.6863 | 5.9276 |
| (0, 0.167, −0.333) | 1.2387 | 1.4988 | 1.5037 | 5.6564 | 5.6763 | 5.8098 |
| (0.3, 0.167, 0.5) | 1.3715 | 1.5811 | 1.5907 | 5.6652 | 5.6787 | 5.9244 |
| (0, 0.167, −0.167) | 1.3106 | 1.4967 | 1.5005 | 5.6579 | 5.6654 | 5.8418 |
| (0.3, −0.167, 0.333) | 1.3388 | 1.5849 | 1.5893 | 5.6930 | 5.6994 | 5.9064 |
| (0.3, 0.167, 0.333) | 1.3742 | 1.5794 | 1.5886 | 5.6748 | 5.6953 | 5.9362 |
| (0.1, 0.167, −0.333) | 1.2531 | 1.5050 | 1.5116 | 5.6599 | 5.6789 | 5.8428 |
| (0.3, 0.167, 0) | 1.3963 | 1.5150 | 1.5221 | 5.6629 | 5.6766 | 5.9148 |
| (0.2, 0.167, 0.333) | 1.3137 | 1.5384 | 1.5472 | 5.6632 | 5.6902 | 5.8803 |
| (0.2, −0.167, 0.5) | 1.3026 | 1.4977 | 1.5019 | 5.6647 | 5.6728 | 5.8771 |
| (0.2, −0.167, −0.333) | 1.3882 | 1.4783 | 1.4823 | 5.6652 | 5.6750 | 5.9146 |
| (0.2, −0.167, −0.167) | 1.4513 | 1.4709 | 1.4754 | 5.6652 | 5.6791 | 5.9248 |
| (0.2, 0.167, 0.5) | 1.2962 | 1.5428 | 1.5522 | 5.6659 | 5.6902 | 5.8840 |
| (0.2, −0.167, 0.333) | 1.2918 | 1.5412 | 1.5461 | 5.6684 | 5.6777 | 5.8527 |
| (0.1, −0.167, 0.167) | 1.3197 | 1.5208 | 1.5242 | 5.6697 | 5.6754 | 5.8382 |
| (0.2, −0.167, 0) | 1.4005 | 1.5335 | 1.5355 | 5.6707 | 5.6838 | 5.8914 |
| (0.3, 0, 0.167) | 1.3470 | 1.5716 | 1.5762 | 5.7213 | 5.7271 | 5.8876 |
| (0.3, −0.167, −0.167) | 1.4376 | 1.5579 | 1.5623 | 5.6745 | 5.6864 | 5.9429 |
| (0.3, 0.167, 0.167) | 1.3763 | 1.5477 | 1.5556 | 5.6746 | 5.6948 | 5.9268 |

BoltzTraP2 returned 1.7593 eV for the valence band's top and 5.4884 eV for the conduction band's bottom. Their difference is a gap of 3.729 eV, against 3.727 eV in the run that relaxed the cell, which had rVV10 and other settings, and no spin–orbit coupling. A semilocal gap is too narrow, and a hybrid functional widens it by mixing in exact exchange. In separate runs in our DFT code, the dielectric-dependent hybrid of r²SCAN made this state's gap 2.648 eV wider than r²SCAN did, so for transport the two sides were moved that much further apart. That matters only for carriers that heat excites across it, and leaves the masses as they are.

A series can swing between its points, so 40 further k-points beside the edges were calculated and kept out of the fit:

| k | V1 calculated | V1 fitted | C1 calculated | C1 fitted |
| --- | --- | --- | --- | --- |
| (−0.004, −0.495, −0.012) | 1.6125 | 1.6123 | 5.4882 | 5.4885 |
| (0.011, 0.474, −0.009) | 1.6112 | 1.6112 | 5.4885 | 5.4892 |
| (−0.028, 0.484, 0.032) | 1.6141 | 1.6134 | 5.4890 | 5.4893 |
| (0.023, 0.432, 0.059) | 1.6009 | 1.6011 | 5.4956 | 5.4962 |
| (−0.004, −0.495, 0.155) | 1.6149 | 1.6148 | 5.5028 | 5.5029 |
| (0.011, 0.474, 0.158) | 1.6100 | 1.6102 | 5.5051 | 5.5051 |
| (−0.028, 0.484, 0.199) | 1.6201 | 1.6201 | 5.5041 | 5.5041 |
| (0.023, 0.432, 0.226) | 1.6005 | 1.6005 | 5.5231 | 5.5233 |
| (0.096, −0.495, −0.012) | 1.6008 | 1.6005 | 5.5036 | 5.5036 |
| (0.111, 0.474, −0.009) | 1.5903 | 1.5883 | 5.5072 | 5.5071 |
| (0.072, 0.484, 0.032) | 1.5969 | 1.5984 | 5.5008 | 5.5010 |
| (0.123, 0.432, 0.059) | 1.5580 | 1.5594 | 5.5243 | 5.5243 |
| (0.096, −0.495, −0.345) | 1.6236 | 1.6236 | 5.5261 | 5.5262 |
| (0.111, 0.474, −0.342) | 1.6235 | 1.6229 | 5.5271 | 5.5271 |
| (0.072, 0.484, −0.302) | 1.6234 | 1.6234 | 5.5224 | 5.5222 |
| (0.123, 0.432, −0.274) | 1.6154 | 1.6142 | 5.5189 | 5.5192 |
| (0.096, −0.495, −0.178) | 1.6263 | 1.6264 | 5.4965 | 5.4964 |
| (0.111, 0.474, −0.175) | 1.6224 | 1.6220 | 5.4981 | 5.4984 |
| (0.072, 0.484, −0.135) | 1.6214 | 1.6209 | 5.4929 | 5.4931 |
| (0.123, 0.432, −0.108) | 1.5992 | 1.5954 | 5.5029 | 5.5031 |
| (0.396, −0.495, 0.322) | 1.7419 | 1.7418 | 5.5791 | 5.5791 |
| (0.411, 0.474, 0.325) | 1.7451 | 1.7450 | 5.5793 | 5.5792 |
| (0.372, 0.484, 0.365) | 1.7264 | 1.7262 | 5.5748 | 5.5748 |
| (0.423, 0.432, 0.392) | 1.7395 | 1.7390 | 5.5820 | 5.5820 |
| (0.496, −0.495, −0.012) | 1.7559 | 1.7558 | 5.5864 | 5.5866 |
| (−0.489, 0.474, −0.009) | 1.7556 | 1.7555 | 5.5873 | 5.5875 |
| (0.472, 0.484, 0.032) | 1.7534 | 1.7531 | 5.5863 | 5.5868 |
| (−0.477, 0.432, 0.059) | 1.7487 | 1.7485 | 5.5921 | 5.5923 |
| (0.496, −0.495, 0.155) | 1.7562 | 1.7563 | 5.5853 | 5.5854 |
| (−0.489, 0.474, 0.158) | 1.7513 | 1.7512 | 5.5860 | 5.5860 |
| (0.472, 0.484, 0.199) | 1.7572 | 1.7571 | 5.5841 | 5.5840 |
| (−0.477, 0.432, 0.226) | 1.7398 | 1.7397 | 5.5906 | 5.5906 |
| (0.496, −0.495, 0.322) | 1.7552 | 1.7554 | 5.5873 | 5.5872 |
| (−0.489, 0.474, 0.325) | 1.7499 | 1.7498 | 5.5878 | 5.5877 |
| (0.472, 0.484, 0.365) | 1.7564 | 1.7566 | 5.5854 | 5.5855 |
| (−0.477, 0.432, 0.392) | 1.7403 | 1.7400 | 5.5942 | 5.5943 |
| (0.496, −0.495, 0.488) | 1.7555 | 1.7554 | 5.5909 | 5.5911 |
| (−0.489, 0.474, 0.491) | 1.7536 | 1.7533 | 5.5918 | 5.5920 |
| (0.472, 0.484, −0.468) | 1.7523 | 1.7519 | 5.5898 | 5.5901 |
| (−0.477, 0.432, −0.441) | 1.7466 | 1.7462 | 5.5976 | 5.5979 |

Over all the bands, weighted by how near each level is to its edge, the root mean square miss is 0.4 meV. The series overshoots the calculated edges by 3 meV at most.

### Valleys and band edges

A valley is a minimum of a band's distance from the gap. Minima with a barrier of under 15 meV between them count as one valley, which is placed at a point of symmetry if it holds one, and its depth is that of its lowest point. These lie within 0.3 eV of their edge. Copies are those that symmetry makes, less any that are joined in that way, and more copies or bands hold more carriers at the same energy. Each band here holds one electron to a cell, since the two spins are counted apart.

| Carriers | k | Depth (eV) | Copies | Bands |
| --- | --- | --- | --- | --- |
| holes | (0.5, 0.5, 0) | 0.000 | 1 | 2 |
| holes | (0, 0.5, 0) | 0.281 | 1 | 2 |
| electrons | (0, 0.5, 0) | 0.000 | 1 | 2 |
| electrons | (0, 0, 0.5) | 0.293 | 1 | 2 |

The highest valence band is 0.30 eV wide among the calculated points, and the lowest conduction band 0.25 eV.

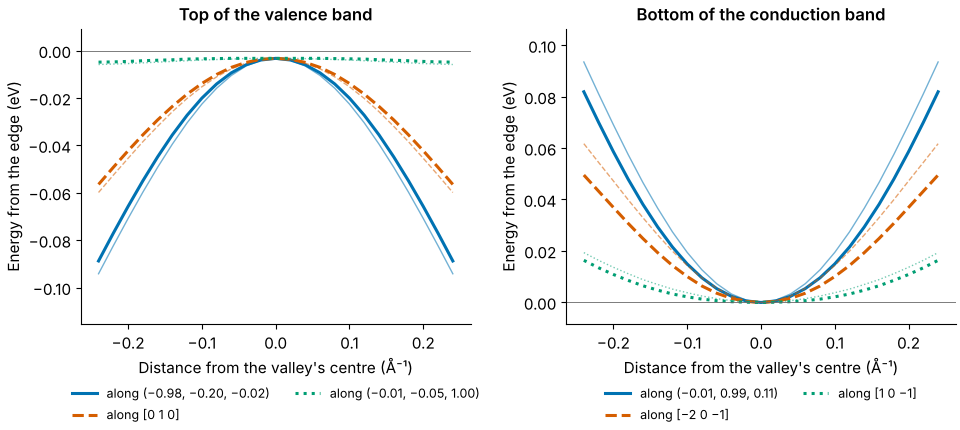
The interpolated bands of TiBe2Se3O10 (S12) near each edge, in r²SCAN with spin–orbit coupling, along the three principal axes of that side's conductivity. Thick lines are the band at the edge, and thin ones any of the next three that come into view. The two panels have their own scales.

The band at the holes' edge, in eV from that edge, through k = (0.5, 0.5, 0):

| Distance (Å⁻¹) | Along (−0.98, −0.20, −0.02) | Along [0 1 0] | Along (−0.01, −0.05, 1.00) |
| --- | --- | --- | --- |
| −0.24 | −0.0888 | −0.0565 | −0.0049 |
| −0.22 | −0.0771 | −0.0493 | −0.0048 |
| −0.20 | −0.0658 | −0.0423 | −0.0046 |
| −0.18 | −0.0550 | −0.0356 | −0.0043 |
| −0.16 | −0.0449 | −0.0293 | −0.0041 |
| −0.14 | −0.0356 | −0.0236 | −0.0039 |
| −0.12 | −0.0273 | −0.0184 | −0.0036 |
| −0.10 | −0.0201 | −0.0139 | −0.0035 |
| −0.08 | −0.0141 | −0.0101 | −0.0034 |
| −0.06 | −0.0094 | −0.0071 | −0.0033 |
| −0.04 | −0.0060 | −0.0050 | −0.0033 |
| −0.02 | −0.0040 | −0.0037 | −0.0033 |
| 0.00 | −0.0033 | −0.0033 | −0.0033 |
| 0.02 | −0.0040 | −0.0037 | −0.0033 |
| 0.04 | −0.0060 | −0.0050 | −0.0033 |
| 0.06 | −0.0094 | −0.0071 | −0.0033 |
| 0.08 | −0.0141 | −0.0101 | −0.0034 |
| 0.10 | −0.0201 | −0.0139 | −0.0035 |
| 0.12 | −0.0273 | −0.0184 | −0.0036 |
| 0.14 | −0.0356 | −0.0236 | −0.0039 |
| 0.16 | −0.0449 | −0.0293 | −0.0041 |
| 0.18 | −0.0550 | −0.0356 | −0.0043 |
| 0.20 | −0.0658 | −0.0423 | −0.0046 |
| 0.22 | −0.0771 | −0.0493 | −0.0048 |
| 0.24 | −0.0888 | −0.0565 | −0.0049 |

Its rise is its mean move away from the gap at ±0.04 Å⁻¹, and a parabola has m/mₑ = 3.81 eV Å² × k² over that rise. These masses are the fitted series' at this one point, and the next section's average over all the warm carriers.

| Along | Rise (meV) | Mass (mₑ) |
| --- | --- | --- |
| (−0.98, −0.20, −0.02) | 2.70 | 2.3 |
| [0 1 0] | 1.70 | 3.6 |
| (−0.01, −0.05, 1.00) | 0.00 | flat |

The band at the electrons' edge, in eV from that edge, through k = (0, 0.5, 0):

| Distance (Å⁻¹) | Along (−0.01, 0.99, 0.11) | Along [−2 0 −1] | Along [1 0 −1] |
| --- | --- | --- | --- |
| −0.24 | 0.0819 | 0.0495 | 0.0163 |
| −0.22 | 0.0700 | 0.0432 | 0.0134 |
| −0.20 | 0.0586 | 0.0369 | 0.0108 |
| −0.18 | 0.0479 | 0.0307 | 0.0085 |
| −0.16 | 0.0381 | 0.0248 | 0.0064 |
| −0.14 | 0.0293 | 0.0193 | 0.0047 |
| −0.12 | 0.0215 | 0.0143 | 0.0032 |
| −0.10 | 0.0149 | 0.0100 | 0.0021 |
| −0.08 | 0.0095 | 0.0063 | 0.0012 |
| −0.06 | 0.0053 | 0.0035 | 0.0006 |
| −0.04 | 0.0023 | 0.0015 | 0.0002 |
| −0.02 | 0.0005 | 0.0003 | 0.0000 |
| 0.00 | −0.0001 | −0.0001 | −0.0001 |
| 0.02 | 0.0005 | 0.0003 | 0.0000 |
| 0.04 | 0.0023 | 0.0015 | 0.0002 |
| 0.06 | 0.0053 | 0.0035 | 0.0006 |
| 0.08 | 0.0095 | 0.0063 | 0.0012 |
| 0.10 | 0.0149 | 0.0100 | 0.0021 |
| 0.12 | 0.0215 | 0.0143 | 0.0032 |
| 0.14 | 0.0293 | 0.0193 | 0.0047 |
| 0.16 | 0.0381 | 0.0248 | 0.0064 |
| 0.18 | 0.0479 | 0.0307 | 0.0085 |
| 0.20 | 0.0586 | 0.0369 | 0.0108 |
| 0.22 | 0.0700 | 0.0432 | 0.0134 |
| 0.24 | 0.0819 | 0.0495 | 0.0163 |

Its rises and masses are found in the same way. A rise that is smaller than the fit's miss gives only a rough mass.

| Along | Rise (meV) | Mass (mₑ) |
| --- | --- | --- |
| (−0.01, 0.99, 0.11) | 2.40 | 2.5 |
| [−2 0 −1] | 1.60 | 3.8 |
| [1 0 −1] | 0.30 | 20 |

### Effective masses

The mass that counts for conduction averages over every valley and band that the carriers occupy. With one time τ between collisions, σ = ne²τ/m, so the calculated σ/τ and n give the tensor 1/m without any knowledge of τ.

For holes at 300 K, BoltzTraP2 returned these densities and conductivities, with σ/τ in 10¹⁶ S/(m s):

| Fermi level into the band (eV) | Holes per cm³ | xx | xy | xz | yy | yz | zz |
| --- | --- | --- | --- | --- | --- | --- | --- |
| −0.270 | 1.06×10¹⁶ | 0.0118 | 0.0004 | 0.0001 | 0.0101 | 0.0004 | 0.0009 |
| −0.250 | 2.29×10¹⁶ | 0.0256 | 0.0008 | 0.0003 | 0.0218 | 0.0009 | 0.0020 |
| −0.230 | 4.96×10¹⁶ | 0.0556 | 0.0017 | 0.0005 | 0.0473 | 0.0020 | 0.0044 |
| −0.210 | 1.07×10¹⁷ | 0.1204 | 0.0037 | 0.0012 | 0.1026 | 0.0044 | 0.0095 |
| −0.190 | 2.33×10¹⁷ | 0.2610 | 0.0080 | 0.0026 | 0.2223 | 0.0095 | 0.0205 |
| −0.170 | 5.05×10¹⁷ | 0.5655 | 0.0173 | 0.0056 | 0.4817 | 0.0206 | 0.0445 |
| −0.150 | 1.09×10¹⁸ | 1.2248 | 0.0374 | 0.0121 | 1.0433 | 0.0447 | 0.0963 |
| −0.130 | 2.37×10¹⁸ | 2.6503 | 0.0809 | 0.0261 | 2.2575 | 0.0967 | 0.2085 |
| −0.110 | 5.11×10¹⁸ | 5.7239 | 0.1747 | 0.0564 | 4.8746 | 0.2088 | 0.4505 |
| −0.090 | 1.10×10¹⁹ | 12.3098 | 0.3757 | 0.1213 | 10.4793 | 0.4486 | 0.9699 |
| −0.070 | 2.35×10¹⁹ | 26.2395 | 0.8007 | 0.2586 | 22.3195 | 0.9543 | 2.0724 |
| −0.050 | 4.94×10¹⁹ | 54.9273 | 1.6755 | 0.5422 | 46.6423 | 1.9895 | 4.3596 |

Between those rows, the 1.0×10¹⁷ holes per cm³ of a net doping of 10¹⁷ have this σ/τ, in the same unit:

```
    0.112057     0.003420     0.001104
    0.003420     0.095461     0.004090
    0.001104     0.004090     0.008811
```

Dividing by ne²/mₑ = 0.2818, also in that unit, gives 1/m in 1/mₑ:

```
    0.39766     0.01214     0.00392
    0.01214     0.33876     0.01451
    0.00392     0.01451     0.03127
```

Its principal masses are 2.5 along (0.98, 0.20, 0.02), 3.0 along [0 1 0] and over 30 along (−0.01, −0.05, 1.00). The conductivity mass of grains side by side is their harmonic mean, 3.91 mₑ. The Fermi level lies 0.212 eV from the edge, inside the gap, where one parabolic band of free electrons would hold 6.93×10¹⁵ per cm³. The density-of-states mass is therefore (1.00×10¹⁷/6.93×10¹⁵)^(2/3) = 5.93 mₑ.

With four different tenths of the k-points left out of the fit, though never the two at the edges, the conductivity mass is 3.914, 3.916, 3.908 and 3.914. Its largest change, 0.0084 mₑ, is taken as the error from the sampling.

For electrons at 300 K, BoltzTraP2 returned these densities and conductivities, with σ/τ in 10¹⁶ S/(m s):

| Fermi level into the band (eV) | Electrons per cm³ | xx | xy | xz | yy | yz | zz |
| --- | --- | --- | --- | --- | --- | --- | --- |
| −0.260 | 1.33×10¹⁶ | 0.0037 | −0.0003 | 0.0020 | 0.0138 | 0.0011 | 0.0043 |
| −0.240 | 2.89×10¹⁶ | 0.0081 | −0.0007 | 0.0044 | 0.0298 | 0.0024 | 0.0094 |
| −0.220 | 6.27×10¹⁶ | 0.0175 | −0.0014 | 0.0096 | 0.0646 | 0.0052 | 0.0203 |
| −0.200 | 1.36×10¹⁷ | 0.0379 | −0.0031 | 0.0208 | 0.1401 | 0.0114 | 0.0440 |
| −0.180 | 2.95×10¹⁷ | 0.0821 | −0.0068 | 0.0451 | 0.3036 | 0.0247 | 0.0954 |
| −0.160 | 6.38×10¹⁷ | 0.1779 | −0.0147 | 0.0977 | 0.6578 | 0.0534 | 0.2067 |
| −0.140 | 1.38×10¹⁸ | 0.3852 | −0.0319 | 0.2115 | 1.4248 | 0.1157 | 0.4476 |
| −0.120 | 2.99×10¹⁸ | 0.8331 | −0.0692 | 0.4574 | 3.0832 | 0.2501 | 0.9678 |
| −0.100 | 6.47×10¹⁸ | 1.7971 | −0.1501 | 0.9861 | 6.6584 | 0.5393 | 2.0868 |
| −0.080 | 1.39×10¹⁹ | 3.8552 | −0.3256 | 2.1131 | 14.3188 | 1.1561 | 4.4725 |
| −0.060 | 2.97×10¹⁹ | 8.1755 | −0.7067 | 4.4710 | 30.5221 | 2.4479 | 9.4660 |
| −0.040 | 6.26×10¹⁹ | 16.9413 | −1.5355 | 9.2215 | 63.9277 | 5.0562 | 19.5357 |

Between those rows, the 1.0×10¹⁷ electrons per cm³ of a net doping of 10¹⁷ have this σ/τ, in the same unit:

```
    0.027869    -0.002306     0.015306
   -0.002306     0.103042     0.008369
    0.015306     0.008369     0.032386
```

Dividing by ne²/mₑ = 0.2818, also in that unit, gives 1/m in 1/mₑ:

```
    0.09890    -0.00818     0.05432
   -0.00818     0.36566     0.02970
    0.05432     0.02970     0.11493
```

Its principal masses are 2.7 along (−0.01, 0.99, 0.11), 6.2 along [2 0 1] and 20 along [1 0 −1]. The conductivity mass of grains side by side is their harmonic mean, 5.18 mₑ. The Fermi level lies 0.208 eV from the edge, inside the gap, where one parabolic band of free electrons would hold 8.06×10¹⁵ per cm³. The density-of-states mass is therefore (1.00×10¹⁷/8.06×10¹⁵)^(2/3) = 5.36 mₑ.

With four different tenths of the k-points left out of the fit, though never the two at the edges, the conductivity mass is 5.177, 5.176, 5.178 and 5.178. Its largest change, 0.0014 mₑ, is taken as the error from the sampling. BoltzTraP2's four fits and sums, for both carriers, took 83 s on 4 CPUs (Intel Xeon).

Hotter carriers reach further from the edge, where a band is no longer a parabola and other valleys begin:

| Carriers | T (K) | Lightest | Middle | Heaviest | Conductivity mass | Density-of-states mass |
| --- | --- | --- | --- | --- | --- | --- |
| holes | 300 | 2.50 | 2.97 | over 30 | 3.91 | 5.93 |
| holes | 600 | 3.75 | 4.49 | over 30 | 5.79 | 5.72 |
| holes | 900 | 5.53 | 6.45 | over 30 | 8.27 | 5.74 |
| electrons | 300 | 2.71 | 6.23 | 20.0 | 5.18 | 5.36 |
| electrons | 600 | 3.86 | 13.9 | over 30 | 8.45 | 6.20 |
| electrons | 900 | 5.34 | 22.9 | over 30 | 12.2 | 6.26 |

### The undoped crystal

A band holds carriers as N = 2(m kT/2πħ²)^(3/2) levels at its edge would, with m the density-of-states mass above. Heat then excites nᵢ = √(N_c N_v) exp(−E_g/2kT) of each kind. The gap is 3.729 + 2.648 = 6.377 eV, with the correction from the dielectric-dependent hybrid of r²SCAN, and is kept at its value for atoms at rest. Hybrids differ in how much exact exchange they mix in, and so in the gap. In the calculation of this polymorph's optics, HSE06 widens it by 4.905 − 3.727 = 1.178 eV. That would multiply nᵢ at 300 K by exp((2.648 − 1.178) eV/2kT), which is about 2.2×10¹², and shows how uncertain nᵢ is.

| T (K) | N_c (per cm³) | N_v (per cm³) | E_g/2kT | nᵢ (per cm³) | Fermi level above the valence top (eV) |
| --- | --- | --- | --- | --- | --- |
| 300 | 3.11×10²⁰ | 3.62×10²⁰ | 123.34 | 9.15×10⁻³⁴ | 3.190 |
| 600 | 1.09×10²¹ | 9.70×10²⁰ | 61.67 | 1.70×10⁻⁶ | 3.185 |
| 900 | 2.04×10²¹ | 1.79×10²¹ | 41.11 | 2670 | 3.183 |

### Limits

A mass's error bar is its largest change when a tenth of the k-points is left out of the fit. That covers the sampling alone, and not the functional or the model. No Boltzmann mobility is given for holes. The holes' conductivity mass is over 3 electron masses, so they would go only about an atomic spacing between collisions, and band transport doesn't describe them. No Boltzmann mobility is given for electrons. The electrons' conductivity mass is over 3 electron masses, so they would go only about an atomic spacing between collisions, and band transport doesn't describe them. Whether the crystal can be doped is a question for its defects.

## Thermoelectric transport in TiBe2Se3O10 (S12)

The bands are VASP's, in r²SCAN, with a Hubbard U where the polymorph has one.

The values are those of state S12, which stands for the polymorph. The bands, and any rates of scattering, are those of the calculation of the carriers.

### From the bands alone

The Seebeck coefficient S is the mean entropy that a carrier takes with it, over its charge. It depends on how the time between collisions changes with energy, and not on its size, so with few carriers, all of one kind, the bands nearly settle it. Rigid bands are filled to each doping. Two simple models show how much it hangs on the scattering: one time for all carriers, and a rate in proportion to the density of states, as sound waves give. σ/τ is the conductivity for each second of that one time. A mean S is tr(σS)/tr σ, in which each direction counts by its conductivity, so off-diagonal terms can put it outside the three entries shown. The second model's rate can turn the sign of S, which is that model's doing and no prediction. Where heat excites about as many carriers as the doping gives, electrons and holes cancel in S, which then hangs on the gap and on the ratio of their times.

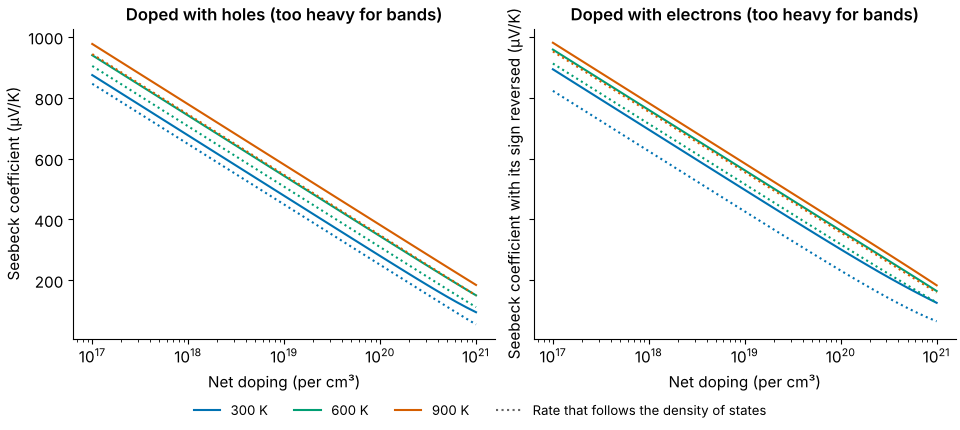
The Seebeck coefficient of TiBe2Se3O10 (S12) from its bands alone, for grains side by side. Solid lines give every carrier the same time between collisions, and dotted ones a rate of scattering in proportion to the density of states. Where the carriers are too heavy for bands, the values are only formal.

With holes, which are too heavy for band transport, so that these are formal values, BoltzTraP2's sums give the following, with S in μV/K:

| T (K) | Net doping per cm³ | Fermi level into the band (eV) | S xx | S yy | S zz | Mean S | Mean S in the second model | σ/τ (S/(m s)) |
| --- | --- | --- | --- | --- | --- | --- | --- | --- |
| 300 | 10¹⁷ | −0.212 | +876 | +870 | +905 | +875 | +846 | 7.21×10¹⁴ |
| 300 | 3×10¹⁷ | −0.183 | +782 | +775 | +810 | +780 | +751 | 2.16×10¹⁵ |
| 300 | 10¹⁸ | −0.152 | +678 | +672 | +707 | +676 | +648 | 7.21×10¹⁵ |
| 300 | 3×10¹⁸ | −0.124 | +583 | +577 | +612 | +581 | +553 | 2.16×10¹⁶ |
| 300 | 10¹⁹ | −0.093 | +480 | +473 | +508 | +478 | +449 | 7.20×10¹⁶ |
| 300 | 3×10¹⁹ | −0.063 | +385 | +379 | +414 | +383 | +355 | 2.15×10¹⁷ |
| 300 | 10²⁰ | −0.030 | +282 | +275 | +312 | +280 | +251 | 7.07×10¹⁷ |
| 300 | 3×10²⁰ | +0.004 | +189 | +183 | +221 | +187 | +157 | 2.03×10¹⁸ |
| 300 | 10²¹ | +0.056 | +95 | +92 | +132 | +95 | +55 | 5.70×10¹⁸ |
| 600 | 10¹⁷ | −0.475 | +936 | +939 | +991 | +940 | +905 | 4.87×10¹⁴ |
| 600 | 3×10¹⁷ | −0.418 | +841 | +845 | +896 | +845 | +810 | 1.46×10¹⁵ |
| 600 | 10¹⁸ | −0.356 | +737 | +741 | +793 | +741 | +706 | 4.87×10¹⁵ |
| 600 | 3×10¹⁸ | −0.299 | +642 | +646 | +698 | +647 | +611 | 1.46×10¹⁶ |
| 600 | 10¹⁹ | −0.236 | +539 | +543 | +594 | +543 | +508 | 4.86×10¹⁶ |
| 600 | 3×10¹⁹ | −0.179 | +444 | +448 | +500 | +448 | +413 | 1.45×10¹⁷ |
| 600 | 10²⁰ | −0.116 | +340 | +345 | +397 | +345 | +309 | 4.78×10¹⁷ |
| 600 | 3×10²⁰ | −0.055 | +246 | +251 | +303 | +251 | +214 | 1.38×10¹⁸ |
| 600 | 10²¹ | +0.021 | +143 | +151 | +205 | +150 | +112 | 4.04×10¹⁸ |
| 900 | 10¹⁷ | −0.760 | +968 | +976 | +1043 | +977 | +944 | 3.41×10¹⁴ |
| 900 | 3×10¹⁷ | −0.674 | +873 | +882 | +948 | +882 | +849 | 1.02×10¹⁵ |
| 900 | 10¹⁸ | −0.581 | +769 | +778 | +844 | +778 | +745 | 3.41×10¹⁵ |
| 900 | 3×10¹⁸ | −0.496 | +674 | +683 | +750 | +684 | +650 | 1.02×10¹⁶ |
| 900 | 10¹⁹ | −0.402 | +571 | +580 | +646 | +580 | +547 | 3.40×10¹⁶ |
| 900 | 3×10¹⁹ | −0.317 | +476 | +485 | +551 | +485 | +452 | 1.02×10¹⁷ |
| 900 | 10²⁰ | −0.222 | +372 | +381 | +448 | +382 | +348 | 3.36×10¹⁷ |
| 900 | 3×10²⁰ | −0.134 | +277 | +287 | +354 | +287 | +254 | 9.78×10¹⁷ |
| 900 | 10²¹ | −0.030 | +173 | +184 | +254 | +185 | +150 | 2.95×10¹⁸ |

With four different tenths of the k-points left out of the fit, the mean S at 300 K and 10¹⁹ holes per cm³ is +477.5, +477.7, +477.7 and +477.8.

With electrons, which are too heavy for band transport, so that these are formal values, BoltzTraP2's sums give the following, with S in μV/K:

| T (K) | Net doping per cm³ | Fermi level into the band (eV) | S xx | S yy | S zz | Mean S | Mean S in the second model | σ/τ (S/(m s)) |
| --- | --- | --- | --- | --- | --- | --- | --- | --- |
| 300 | 10¹⁷ | −0.208 | −871 | −914 | −853 | −894 | −823 | 5.44×10¹⁴ |
| 300 | 3×10¹⁷ | −0.180 | −776 | −819 | −758 | −799 | −728 | 1.63×10¹⁵ |
| 300 | 10¹⁸ | −0.148 | −673 | −716 | −654 | −695 | −624 | 5.44×10¹⁵ |
| 300 | 3×10¹⁸ | −0.120 | −578 | −621 | −560 | −601 | −530 | 1.63×10¹⁶ |
| 300 | 10¹⁹ | −0.089 | −475 | −518 | −456 | −497 | −426 | 5.43×10¹⁶ |
| 300 | 3×10¹⁹ | −0.060 | −380 | −424 | −362 | −403 | −333 | 1.62×10¹⁷ |
| 300 | 10²⁰ | −0.027 | −278 | −322 | −259 | −302 | −232 | 5.29×10¹⁷ |
| 300 | 3×10²⁰ | +0.006 | −187 | −234 | −166 | −213 | −145 | 1.51×10¹⁸ |
| 300 | 10²¹ | +0.050 | −92 | −144 | −67 | −126 | −65 | 4.28×10¹⁸ |
| 600 | 10¹⁷ | −0.481 | −938 | −970 | −916 | −958 | −913 | 3.33×10¹⁴ |
| 600 | 3×10¹⁷ | −0.424 | −843 | −876 | −821 | −864 | −818 | 1.00×10¹⁵ |
| 600 | 10¹⁸ | −0.362 | −740 | −772 | −717 | −760 | −714 | 3.33×10¹⁵ |
| 600 | 3×10¹⁸ | −0.305 | −645 | −677 | −623 | −665 | −620 | 1.00×10¹⁶ |
| 600 | 10¹⁹ | −0.243 | −541 | −573 | −519 | −562 | −516 | 3.33×10¹⁶ |
| 600 | 3×10¹⁹ | −0.186 | −447 | −479 | −424 | −467 | −421 | 9.95×10¹⁶ |
| 600 | 10²⁰ | −0.122 | −343 | −375 | −320 | −363 | −318 | 3.28×10¹⁷ |
| 600 | 3×10²⁰ | −0.063 | −249 | −280 | −225 | −269 | −225 | 9.52×10¹⁷ |
| 600 | 10²¹ | +0.008 | −146 | −174 | −120 | −165 | −127 | 2.85×10¹⁸ |
| 900 | 10¹⁷ | −0.770 | −981 | −986 | −953 | −981 | −952 | 2.31×10¹⁴ |
| 900 | 3×10¹⁷ | −0.684 | −886 | −891 | −859 | −886 | −858 | 6.93×10¹⁴ |
| 900 | 10¹⁸ | −0.591 | −783 | −787 | −755 | −782 | −754 | 2.31×10¹⁵ |
| 900 | 3×10¹⁸ | −0.506 | −688 | −693 | −660 | −688 | −659 | 6.93×10¹⁵ |
| 900 | 10¹⁹ | −0.412 | −584 | −589 | −557 | −584 | −555 | 2.31×10¹⁶ |
| 900 | 3×10¹⁹ | −0.327 | −490 | −494 | −462 | −489 | −461 | 6.91×10¹⁶ |
| 900 | 10²⁰ | −0.233 | −386 | −390 | −358 | −385 | −357 | 2.28×10¹⁷ |
| 900 | 3×10²⁰ | −0.145 | −292 | −294 | −263 | −290 | −263 | 6.67×10¹⁷ |
| 900 | 10²¹ | −0.043 | −191 | −186 | −159 | −183 | −160 | 2.03×10¹⁸ |

With four different tenths of the k-points left out of the fit, the mean S at 300 K and 10¹⁹ electrons per cm³ is −497.1, −497.1, −497.1 and −497.1.

### Limits

The error bar on a Seebeck coefficient from the bands alone is its largest change when a tenth of the k-points is left out of the fit. That covers the sampling alone, and not the functional or the model. No power factor is given for holes. The holes' conductivity mass is over 3 electron masses, so they would go only about an atomic spacing between collisions, and band transport doesn't describe them. No power factor is given for electrons. The electrons' conductivity mass is over 3 electron masses, so they would go only about an atomic spacing between collisions, and band transport doesn't describe them. The holes are so heavy that they may hop, and the Seebeck coefficient of a band then doesn't apply. The electrons are so heavy that they may hop, and the Seebeck coefficient of a band then doesn't apply. The bands are taken as rigid, and as they are at 0 K. Whether the crystal can be doped so far, or survives these temperatures, isn't decided here.
